# Simulated properties of PoGeO3, polymorph S4

The nominal charges in PoGeO3 are Po +2, Ge +4 and O -2. A structure search gave the polymorphs and their orderings their names. PET-MAD and PET-OMat are open learned potentials, and are named wherever they're used. These logs supplement a report on the compound, whose other calculations supply the inputs that aren't derived here.

S4, an ordered state, as partly relaxed in r²SCAN+rVV10 with no U, in fractional coordinates:
P1; a 4.853, b 9.182, c 11.512, α 85.9, β 84.5, γ 79.2
Po 0.728 0.733 0.390
Po 0.237 0.612 0.251
Po 0.728 0.474 0.672
Po 0.850 0.494 0.995
Po 0.330 0.341 0.403
Po 0.858 0.228 0.269
Ge 0.123 0.745 0.718
Ge 0.641 0.928 0.103
Ge 0.218 0.794 0.967
Ge 0.313 0.182 0.701
Ge 0.483 0.224 0.951
Ge 0.883 0.045 0.567
O 0.302 0.911 0.067
O 0.976 0.855 0.602
O 0.002 0.077 0.424
O 0.191 0.863 0.821
O 0.864 0.783 0.024
O 0.903 0.623 0.777
O 0.395 0.613 0.972
O 0.678 0.919 0.250
O 0.434 0.659 0.643
O 0.703 0.350 0.891
O 0.314 0.372 0.681
O 0.868 0.517 0.505
O 0.415 0.116 0.839
O 0.178 0.307 0.029
O 0.968 0.163 0.671
O 0.701 0.101 0.042
O 0.681 0.428 0.149
O 0.510 0.081 0.586
Po has 2 or 4 O at 1.99–3.24 Å (uncounted ones from 2.69); Ge has 4 O at 1.71–1.80 Å.
By those neighbours, the Po polyhedra share corners and edges with one another and form chains; the Ge polyhedra share corners with one another and form chains. All the bonds between cations and anions together form a three-dimensional network.

A calculation below may use another cell or other axes, or relax the structure again.

## Thermal expansion and heat capacity of polymorph S4

The potential here is PET-MAD (pet-mad-s v1.6.0), an open one that learned r²SCAN and covers these elements. It has no spin–orbit coupling, and no bar covers that. Po is given a mass of 208.98, and the heat and damage of radioactive decay are left out.

A harmonic crystal doesn't expand. A real one does because its frequencies change with strain, so that straining it can lower the phonons' free energy at the cost of some elastic energy. Two routes are taken. The first expands to first order about the static structure, which gives every direction. The second finds the least of the free energy over several volumes, which also gives the bulk modulus against temperature, but it keeps the static shape of the cell at each volume. Neither includes the change of frequency that the phonons' own amplitudes bring.

### Polymorph S4

The structure (P1, 30 atoms) was taken from DFT and relaxed again in PET-MAD, since phonons need a structure at rest in the forces that are used. Its volume went from 16.691 to 16.577 Å³ per atom, a change of −0.7%, and the furthest that an atom moved within the cell was 0.305 Å. The conventional cell is then a = 4.718, b = 9.343 and c = 11.502 Å, with α = 84.9°, β = 86.3° and γ = 80.4°.

The force constants come from moving each of the 30 atoms of the primitive cell by ±0.02 Å along three axes, in a supercell of 360 atoms whose shortest repeat is 18.7 Å. On a mesh of 14×8×6 wave vectors, which avoids Γ, the frequencies reach 28.37 THz and average 10.06 THz. As interpolated, the lowest is imaginary, at 0.20i THz, and the 0.01% of the modes that are imaginary or under 0.1 THz are left out of every sum.

The softest interpolated modes were calculated again in supercells that hold their wave vectors, which are given in the conventional cell's reciprocal axes.

| q | Atoms in the supercell | Lowest mode as interpolated (THz) | Calculated directly (THz) |
| --- | --- | --- | --- |
| (−1/30, −1/15, 4/15) | 900 | 0.22i | 0.39 |
| (0, 0, 1/2) | 60 | 0.13i | 0.57 |
| (0, 0, 1/3) | 90 | 0.18i | 0.45 |

The mesh's modes are spread as follows, per atom of the crystal. Each mode is divided among the elements by their shares of its kinetic energy.

| Frequency (THz) | All | O | Ge | Po |
| --- | --- | --- | --- | --- |
| 0.00 to 0.95 | 0.0708 | 0.0063 | 0.0060 | 0.0585 |
| 0.95 to 1.89 | 0.2204 | 0.0315 | 0.0304 | 0.1585 |
| 1.89 to 2.84 | 0.2320 | 0.0625 | 0.0570 | 0.1125 |
| 2.84 to 3.78 | 0.2651 | 0.0810 | 0.0567 | 0.1274 |
| 3.78 to 4.73 | 0.2411 | 0.1099 | 0.0483 | 0.0829 |
| 4.73 to 5.67 | 0.1866 | 0.1111 | 0.0495 | 0.0259 |
| 5.67 to 6.62 | 0.1354 | 0.0870 | 0.0381 | 0.0103 |
| 6.62 to 7.57 | 0.1310 | 0.0858 | 0.0405 | 0.0046 |
| 7.57 to 8.51 | 0.1443 | 0.0922 | 0.0487 | 0.0035 |
| 8.51 to 9.46 | 0.1527 | 0.1114 | 0.0388 | 0.0025 |
| 9.46 to 10.40 | 0.1604 | 0.1268 | 0.0306 | 0.0031 |
| 10.40 to 11.35 | 0.0719 | 0.0614 | 0.0089 | 0.0016 |
| 11.35 to 12.29 | 0.0546 | 0.0499 | 0.0031 | 0.0015 |
| 12.29 to 13.24 | 0.0081 | 0.0061 | 0.0016 | 0.0004 |
| 13.24 to 14.19 | 0.0950 | 0.0723 | 0.0198 | 0.0029 |
| 14.19 to 15.13 | 0.0489 | 0.0377 | 0.0111 | 0.0002 |
| 15.13 to 16.08 | 0.0565 | 0.0425 | 0.0135 | 0.0005 |
| 16.08 to 17.02 | 0.0916 | 0.0756 | 0.0140 | 0.0020 |
| 17.02 to 17.97 | 0.0998 | 0.0724 | 0.0271 | 0.0003 |
| 20.81 to 21.75 | 0.0667 | 0.0576 | 0.0090 | 0.0001 |
| 21.75 to 22.70 | 0.0667 | 0.0575 | 0.0091 | 0.0001 |
| 22.70 to 23.64 | 0.1001 | 0.0881 | 0.0119 | 0.0001 |
| 23.64 to 24.59 | 0.0999 | 0.0882 | 0.0115 | 0.0002 |
| 24.59 to 25.53 | 0.0524 | 0.0474 | 0.0049 | 0.0001 |
| 25.53 to 26.48 | 0.0810 | 0.0753 | 0.0056 | 0.0001 |
| 26.48 to 27.43 | 0.0333 | 0.0311 | 0.0022 | 0.0000 |
| 27.43 to 28.37 | 0.0333 | 0.0312 | 0.0021 | 0.0000 |

#### Heat capacity and entropy

With x = hν/kT, a mode adds k·x²eˣ/(eˣ − 1)² to the heat capacity, k[x/(eˣ − 1) − ln(1 − e⁻ˣ)] to the entropy, and hν/2 + kT ln(1 − e⁻ˣ) to the free energy. These are averaged over the mesh, and given per atom. The mean square frequency is 163.12 THz², which corresponds to a Debye temperature of (h/k)·√(5⟨ν²⟩/3) = 791 K.

| T (K) | Free energy (meV) | Energy (meV) | Entropy (k) | Cv (k) | Cv (J/(g K)) |
| --- | --- | --- | --- | --- | --- |
| 0 | 62.42 | 62.42 | 0.0000 | 0.0000 | 0.0000 |
| 30 | 62.27 | 62.75 | 0.1868 | 0.3423 | 0.0432 |
| 40 | 62.05 | 63.11 | 0.3078 | 0.5060 | 0.0638 |
| 50 | 61.73 | 63.62 | 0.4376 | 0.6609 | 0.0834 |
| 75 | 60.43 | 65.42 | 0.7714 | 0.9962 | 0.1256 |
| 100 | 58.42 | 67.86 | 1.0962 | 1.2652 | 0.1596 |
| 125 | 55.72 | 70.83 | 1.4028 | 1.4836 | 0.1871 |
| 150 | 52.39 | 74.23 | 1.6898 | 1.6650 | 0.2100 |
| 200 | 43.96 | 82.05 | 2.2102 | 1.9521 | 0.2462 |
| 250 | 33.43 | 90.95 | 2.6701 | 2.1684 | 0.2735 |
| 300 | 21.02 | 100.66 | 3.0807 | 2.3330 | 0.2943 |
| 350 | 6.94 | 111.00 | 3.4502 | 2.4586 | 0.3101 |
| 400 | −8.66 | 121.81 | 3.7851 | 2.5550 | 0.3223 |
| 450 | −25.64 | 132.98 | 4.0905 | 2.6296 | 0.3317 |
| 500 | −43.87 | 144.45 | 4.3707 | 2.6880 | 0.3390 |
| 600 | −83.74 | 167.99 | 4.8687 | 2.7714 | 0.3495 |
| 700 | −127.59 | 192.13 | 5.3003 | 2.8262 | 0.3565 |
| 800 | −174.94 | 216.65 | 5.6803 | 2.8639 | 0.3612 |
| 900 | −225.37 | 241.45 | 6.0192 | 2.8907 | 0.3646 |
| 1000 | −278.58 | 266.45 | 6.3249 | 2.9104 | 0.3671 |

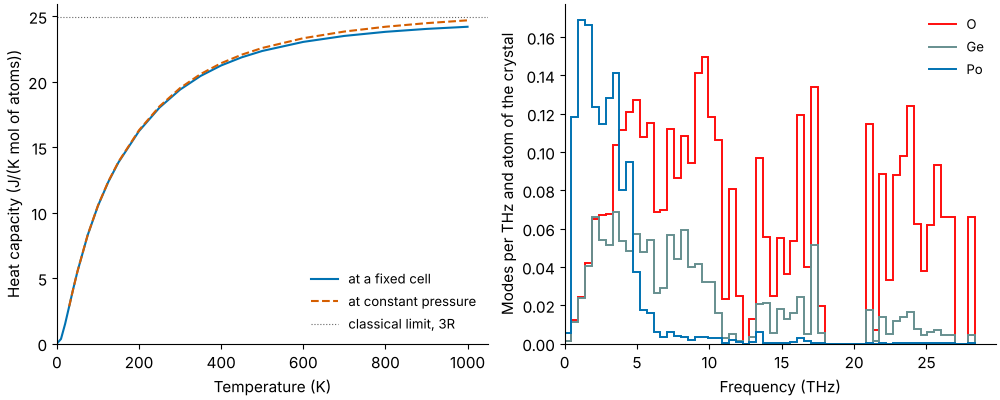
The lattice's heat capacity in S4 (left), and the density of the phonons from which it comes, divided among the elements by their shares of each mode's kinetic energy (right).

#### Stiffness

The cell was strained by ±0.6% in each of the six Voigt directions, with shears as engineering strains, and its atoms were relaxed each time. x, y and z are the Cartesian axes in which the conventional cell's unit vectors are a = (1.000, −0.007, −0.014), b = (0.173, 0.985, 0.009), c = (0.079, 0.068, 0.995). Stresses are in GPa, and positive in tension.

| Strain | xx | yy | zz | yz | xz | xy | Energy (meV/atom) | Largest shift (Å) |
| --- | --- | --- | --- | --- | --- | --- | --- | --- |
| +xx | 0.321 | 0.216 | 0.159 | 0.000 | −0.004 | −0.027 | 0.101 | 0.026 |
| −xx | −0.334 | −0.226 | −0.164 | 0.000 | 0.007 | 0.029 | 0.104 | 0.027 |
| +yy | 0.213 | 0.453 | 0.182 | −0.047 | −0.003 | −0.045 | 0.142 | 0.026 |
| −yy | −0.226 | −0.475 | −0.198 | 0.046 | 0.003 | 0.040 | 0.146 | 0.026 |
| +zz | 0.154 | 0.180 | 0.591 | −0.122 | 0.019 | −0.004 | 0.185 | 0.023 |
| −zz | −0.168 | −0.199 | −0.612 | 0.124 | −0.022 | −0.002 | 0.189 | 0.023 |
| +yz | 0.001 | −0.049 | −0.124 | 0.152 | 0.006 | 0.049 | 0.047 | 0.019 |
| −yz | 0.000 | 0.045 | 0.122 | −0.150 | −0.003 | −0.050 | 0.047 | 0.019 |
| +xz | −0.005 | −0.004 | 0.019 | 0.004 | 0.124 | 0.008 | 0.038 | 0.018 |
| −xz | 0.006 | 0.003 | −0.022 | −0.005 | −0.120 | −0.007 | 0.037 | 0.019 |
| +xy | −0.027 | −0.044 | −0.001 | 0.049 | 0.009 | 0.193 | 0.060 | 0.023 |
| −xy | 0.027 | 0.041 | 0.001 | −0.049 | −0.006 | −0.190 | 0.059 | 0.023 |

Each column of the stiffness is the difference between two such stresses over 0.012. So C₁₁ = (0.321 − (−0.334))/0.012 = 54.5 GPa. Making the matrix symmetric and giving it the relaxed structure's symmetry changes no entry by more than 0.1 GPa.

| C (GPa) | xx | yy | zz | yz | xz | xy |
| --- | --- | --- | --- | --- | --- | --- |
| xx | 54.5 | 36.7 | 26.9 | 0.0 | −0.9 | −4.6 |
| yy | 36.7 | 77.3 | 31.6 | −7.8 | −0.6 | −7.1 |
| zz | 26.9 | 31.6 | 100.2 | −20.5 | 3.4 | −0.2 |
| yz | 0.0 | −7.8 | −20.5 | 25.1 | 0.7 | 8.2 |
| xz | −0.9 | −0.6 | 3.4 | 0.7 | 20.3 | 1.3 |
| xy | −4.6 | −7.1 | −0.2 | 8.2 | 1.3 | 31.9 |

Its least eigenvalue is 13.6 GPa, so it resists every strain. Its inverse is the compliance S, and one over the sum of S's upper left nine entries is the static bulk modulus under even pressure, 42.4 GPa.

#### Grüneisen parameters

The force constants were calculated again in each of the twelve strained cells. A mode with eigenvector e and angular frequency ω then has γᵢ = −⟨e|∂D/∂εᵢ|e⟩/(2ω²) = −∂ln ω/∂εᵢ, where D is the dynamical matrix, and its volume parameter is the mean of γ along x, y and z. The optical modes at Γ are these. Modes within 0.005 THz share their mean. No separate long-range electric term is added to the phonons, so the splitting of longitudinal from transverse optical modes is missing at Γ and rough near it.

| Mode | THz | Mostly | γ xx | γ yy | γ zz | γ volume |
| --- | --- | --- | --- | --- | --- | --- |
| 4 | 0.88 | Po 81% | 1.52 | 3.76 | 3.79 | 3.02 |
| 5 | 1.00 | Po 45% | −0.87 | 0.01 | −2.62 | −1.16 |
| 6 | 1.12 | Po 74% | −0.32 | 0.29 | 3.22 | 1.06 |
| 7 | 1.30 | Po 80% | 0.83 | 1.11 | 2.80 | 1.58 |
| 8 | 1.33 | Po 81% | 2.75 | 1.44 | 1.77 | 1.99 |
| 9 | 1.50 | Po 65% | 0.06 | −0.07 | 1.80 | 0.60 |
| 10 | 1.91 | Po 80% | 0.68 | 1.46 | 1.35 | 1.16 |
| 11 | 1.97 | Po 63% | 0.65 | 1.63 | 1.00 | 1.09 |
| 12 | 2.08 | Po 38% | −1.87 | 1.08 | 1.11 | 0.11 |
| 13 | 2.27 | O 37% | −0.62 | −0.29 | −0.25 | −0.39 |
| 14 | 2.37 | Po 46% | 0.35 | 1.59 | 0.84 | 0.93 |
| 15 | 2.66 | Po 44% | 1.20 | 1.36 | 1.72 | 1.43 |
| 16 | 2.71 | O 47% | −0.55 | 1.02 | 0.97 | 0.48 |
| 17 | 2.89 | Po 70% | 1.82 | 1.04 | 0.89 | 1.25 |
| 18 | 3.08 | Po 75% | 1.45 | 0.80 | 1.03 | 1.10 |
| 19 | 3.15 | O 41% | 0.58 | 1.03 | 1.39 | 1.00 |
| 20 | 3.28 | Po 56% | 0.87 | −0.14 | 0.90 | 0.54 |
| 21 | 3.41 | O 45% | 0.39 | 1.17 | 0.55 | 0.70 |
| 22 | 3.61 | Po 44% | 1.21 | 0.44 | 0.89 | 0.85 |
| 23 | 3.76 | Po 68% | 1.97 | 0.74 | 0.92 | 1.21 |
| 24 | 3.85 | O 46% | 1.27 | 1.39 | 0.54 | 1.07 |
| 25 | 3.92 | O 50% | 1.30 | 0.87 | 0.09 | 0.75 |
| 26 | 4.08 | O 47% | 0.73 | 1.11 | 0.70 | 0.85 |
| 27 | 4.25 | O 51% | 0.56 | 0.70 | 0.21 | 0.49 |
| 28 | 4.33 | O 43% | 0.37 | 1.31 | 0.69 | 0.79 |
| 29 | 4.36 | Po 52% | 0.14 | 0.77 | 0.68 | 0.53 |
| 30 | 4.55 | O 56% | 0.72 | 0.53 | 0.10 | 0.45 |
| 31 | 4.66 | O 48% | 0.69 | 0.72 | 0.20 | 0.53 |
| 32 | 4.84 | O 53% | 0.53 | 0.75 | 0.57 | 0.62 |
| 33 | 4.94 | O 66% | 0.35 | −0.07 | −0.13 | 0.05 |
| 34 | 5.13 | O 54% | 0.51 | −0.04 | 0.12 | 0.19 |
| 35 | 5.28 | O 61% | 0.76 | 0.27 | 0.04 | 0.36 |
| 36 | 5.41 | O 71% | 0.25 | 0.37 | 0.52 | 0.38 |
| 37 | 5.66 | O 73% | −0.25 | 0.64 | 0.35 | 0.25 |
| 38 | 5.78 | O 50% | 0.19 | 0.05 | −0.14 | 0.03 |
| 39 | 5.95 | O 65% | −0.47 | 0.50 | −0.18 | −0.05 |
| 40 | 6.34 | O 70% | 0.43 | −0.05 | 0.17 | 0.18 |
| 41 | 6.53 | O 76% | −0.21 | −0.06 | −0.06 | −0.11 |
| 42 | 6.93 | O 66% | −0.28 | 0.12 | 0.18 | 0.01 |
| 43 | 7.22 | O 72% | −0.07 | 0.35 | 0.19 | 0.16 |
| 44 | 7.38 | O 55% | −0.01 | −0.16 | 0.37 | 0.06 |
| 45 | 7.51 | O 53% | 0.06 | 0.18 | 0.31 | 0.18 |
| 46 | 7.66 | O 58% | 0.06 | 0.27 | 0.48 | 0.27 |
| 47 | 7.98 | O 58% | −0.01 | 0.01 | 0.29 | 0.10 |
| 48 | 8.08 | O 60% | −0.25 | 0.15 | 0.06 | −0.01 |
| 49 | 8.52 | O 62% | −0.40 | 0.60 | 0.27 | 0.16 |
| 50 | 8.75 | O 71% | 0.12 | 0.20 | 0.24 | 0.19 |
| 51 | 8.89 | O 82% | 0.31 | −0.20 | 0.16 | 0.09 |
| 52 | 9.04 | O 72% | 0.38 | 0.40 | 0.36 | 0.38 |
| 53 | 9.20 | O 89% | 0.25 | −0.14 | 0.55 | 0.22 |
| 54 | 9.32 | O 69% | 0.54 | 0.27 | 0.12 | 0.31 |
| 55 | 9.56 | O 61% | 0.07 | 0.28 | 0.08 | 0.14 |
| 56 | 9.76 | O 85% | 0.12 | −0.09 | 0.96 | 0.33 |
| 57 | 9.90 | O 86% | 0.52 | 0.92 | 0.69 | 0.71 |
| 58 | 10.20 | O 65% | 0.43 | −0.11 | 0.47 | 0.26 |
| 59 | 10.48 | O 71% | 0.04 | 0.17 | 0.54 | 0.25 |
| 60 | 10.64 | O 92% | 0.59 | 0.78 | 0.77 | 0.71 |
| 61 | 11.13 | O 87% | 1.02 | 0.34 | 0.06 | 0.47 |
| 62 | 11.84 | O 91% | 1.44 | 0.72 | 0.29 | 0.82 |
| 63 | 13.19 | O 75% | 0.66 | 0.78 | 0.17 | 0.54 |
| 64 | 13.31 | O 82% | 0.16 | 0.36 | 0.03 | 0.19 |
| 65 | 13.94 | O 77% | 0.71 | 0.93 | 0.64 | 0.76 |
| 66 | 14.15 | O 83% | 1.43 | 1.13 | 0.11 | 0.89 |
| 67 | 14.77 | O 69% | 0.58 | 0.55 | 0.74 | 0.62 |
| 68 | 15.51 | O 68% | 0.70 | 0.71 | 0.74 | 0.72 |
| 69 | 16.26 | O 67% | 0.63 | 0.78 | 0.66 | 0.69 |
| 70 | 16.52 | O 87% | 0.33 | 0.16 | 1.07 | 0.52 |
| 71 | 16.65 | O 90% | 0.12 | 0.27 | 1.29 | 0.56 |
| 72 | 17.05 | O 78% | 1.06 | 0.45 | 0.29 | 0.60 |
| 73 | 17.23 | O 76% | 0.49 | 0.68 | 0.88 | 0.68 |
| 74 | 17.59 | O 77% | 0.78 | 0.31 | 0.58 | 0.56 |
| 75 | 20.81 | O 88% | 0.43 | 0.69 | 0.09 | 0.40 |
| 76 | 21.17 | O 85% | 0.22 | 0.70 | 0.27 | 0.40 |
| 77 | 21.94 | O 86% | 0.10 | 0.46 | 0.23 | 0.26 |
| 78 | 22.02 | O 86% | 0.10 | 0.66 | 0.35 | 0.37 |
| 79 | 22.84 | O 91% | −0.08 | −0.09 | 0.21 | 0.01 |
| 80 | 23.01 | O 90% | 0.11 | 0.40 | 0.22 | 0.24 |
| 81 | 23.25 | O 87% | 0.32 | 0.45 | 0.53 | 0.43 |
| 82 | 23.67 | O 88% | 0.22 | 0.47 | 0.33 | 0.34 |
| 83 | 23.85 | O 89% | 0.28 | 0.58 | 0.55 | 0.47 |
| 84 | 24.49 | O 89% | 0.22 | 0.16 | 0.12 | 0.17 |
| 85 | 24.87 | O 87% | 0.37 | 0.40 | 0.55 | 0.44 |
| 86 | 25.72 | O 92% | 0.19 | 0.05 | 0.05 | 0.10 |
| 87 | 25.85 | O 93% | −0.09 | 0.12 | 0.09 | 0.04 |
| 88 | 26.19 | O 94% | 0.00 | 0.02 | 0.12 | 0.05 |
| 89 | 26.82 | O 93% | 0.15 | 0.03 | 0.10 | 0.09 |
| 90 | 28.26 | O 94% | 0.33 | 0.28 | −0.03 | 0.20 |

Over the whole mesh, with the branches numbered by frequency at each wave vector:

| Branch | Range (THz) | Mean γ | Its standard deviation | Heat capacity at 300 K (k) | Mostly |
| --- | --- | --- | --- | --- | --- |
| 1 | 0.20i to 0.86 | 1.49 | 1.45 | 0.990 | Po 86% |
| 2 | 0.18 to 1.03 | 0.96 | 0.46 | 0.998 | Po 82% |
| 3 | 0.38 to 1.27 | 1.28 | 0.70 | 0.998 | Po 77% |
| 4 | 0.83 to 1.44 | 1.37 | 0.43 | 0.997 | Po 80% |
| 5 | 0.92 to 1.56 | 1.40 | 0.51 | 0.996 | Po 78% |
| 6 | 1.10 to 1.71 | 0.95 | 0.65 | 0.995 | Po 68% |
| 7 | 1.19 to 1.80 | 0.78 | 0.45 | 0.995 | Po 66% |
| 8 | 1.27 to 1.89 | 0.76 | 0.35 | 0.994 | Po 67% |
| 9 | 1.39 to 1.99 | 0.72 | 0.37 | 0.993 | Po 58% |
| 10 | 1.80 to 2.15 | 0.95 | 0.37 | 0.992 | Po 61% |
| 11 | 1.93 to 2.29 | 0.82 | 0.26 | 0.991 | Po 49% |
| 12 | 2.01 to 2.45 | 0.83 | 0.31 | 0.989 | Po 41% |
| 13 | 2.17 to 2.54 | 0.80 | 0.34 | 0.988 | Po 42% |
| 14 | 2.33 to 2.71 | 0.75 | 0.23 | 0.986 | Po 46% |
| 15 | 2.46 to 2.81 | 1.01 | 0.27 | 0.985 | Po 49% |
| 16 | 2.70 to 3.00 | 0.95 | 0.21 | 0.983 | Po 52% |
| 17 | 2.80 to 3.20 | 0.92 | 0.20 | 0.982 | Po 56% |
| 18 | 2.95 to 3.30 | 1.06 | 0.19 | 0.980 | Po 50% |
| 19 | 3.10 to 3.40 | 1.00 | 0.22 | 0.978 | Po 54% |
| 20 | 3.19 to 3.47 | 0.89 | 0.21 | 0.977 | Po 43% |
| 21 | 3.35 to 3.55 | 0.83 | 0.21 | 0.975 | Po 44% |
| 22 | 3.41 to 3.64 | 0.92 | 0.20 | 0.974 | Po 45% |
| 23 | 3.56 to 3.79 | 0.85 | 0.26 | 0.972 | Po 45% |
| 24 | 3.65 to 3.85 | 0.80 | 0.23 | 0.970 | Po 43% |
| 25 | 3.73 to 4.05 | 0.61 | 0.19 | 0.968 | O 42% |
| 26 | 3.86 to 4.15 | 0.41 | 0.23 | 0.966 | O 49% |
| 27 | 4.09 to 4.29 | 0.43 | 0.24 | 0.964 | O 47% |
| 28 | 4.18 to 4.37 | 0.46 | 0.18 | 0.962 | O 45% |
| 29 | 4.31 to 4.52 | 0.57 | 0.13 | 0.959 | Po 44% |
| 30 | 4.45 to 4.61 | 0.51 | 0.17 | 0.957 | O 47% |
| 31 | 4.58 to 4.81 | 0.44 | 0.15 | 0.955 | O 53% |
| 32 | 4.68 to 4.95 | 0.39 | 0.14 | 0.952 | O 56% |
| 33 | 4.83 to 5.08 | 0.37 | 0.17 | 0.949 | O 60% |
| 34 | 5.00 to 5.27 | 0.26 | 0.14 | 0.946 | O 57% |
| 35 | 5.14 to 5.44 | 0.31 | 0.13 | 0.942 | O 60% |
| 36 | 5.33 to 5.58 | 0.32 | 0.12 | 0.939 | O 63% |
| 37 | 5.53 to 5.85 | 0.19 | 0.08 | 0.934 | O 64% |
| 38 | 5.72 to 5.99 | 0.15 | 0.09 | 0.931 | O 61% |
| 39 | 5.87 to 6.10 | 0.12 | 0.07 | 0.927 | O 63% |
| 40 | 6.03 to 6.37 | 0.13 | 0.08 | 0.921 | O 67% |
| 41 | 6.34 to 6.72 | 0.08 | 0.11 | 0.912 | O 70% |
| 42 | 6.75 to 7.06 | 0.20 | 0.12 | 0.904 | O 68% |
| 43 | 7.12 to 7.37 | 0.08 | 0.05 | 0.896 | O 67% |
| 44 | 7.30 to 7.51 | 0.11 | 0.04 | 0.891 | O 63% |
| 45 | 7.45 to 7.72 | 0.14 | 0.05 | 0.886 | O 65% |
| 46 | 7.62 to 7.94 | 0.15 | 0.07 | 0.880 | O 62% |
| 47 | 7.93 to 8.22 | 0.10 | 0.09 | 0.872 | O 65% |
| 48 | 8.05 to 8.37 | 0.17 | 0.10 | 0.867 | O 62% |
| 49 | 8.35 to 8.57 | 0.22 | 0.09 | 0.860 | O 64% |
| 50 | 8.54 to 8.87 | 0.21 | 0.05 | 0.853 | O 71% |
| 51 | 8.78 to 9.08 | 0.18 | 0.07 | 0.846 | O 69% |
| 52 | 8.98 to 9.26 | 0.23 | 0.08 | 0.840 | O 75% |
| 53 | 9.16 to 9.44 | 0.35 | 0.12 | 0.834 | O 78% |
| 54 | 9.32 to 9.65 | 0.37 | 0.10 | 0.829 | O 77% |
| 55 | 9.54 to 9.80 | 0.46 | 0.19 | 0.823 | O 78% |
| 56 | 9.70 to 10.00 | 0.62 | 0.18 | 0.816 | O 84% |
| 57 | 9.87 to 10.17 | 0.56 | 0.10 | 0.811 | O 82% |
| 58 | 10.15 to 10.38 | 0.37 | 0.08 | 0.803 | O 74% |
| 59 | 10.34 to 10.58 | 0.47 | 0.17 | 0.796 | O 80% |
| 60 | 10.59 to 10.91 | 0.67 | 0.05 | 0.787 | O 87% |
| 61 | 11.11 to 11.58 | 0.49 | 0.06 | 0.763 | O 91% |
| 62 | 11.72 to 12.08 | 0.66 | 0.14 | 0.748 | O 90% |
| 63 | 13.19 to 13.34 | 0.35 | 0.15 | 0.696 | O 78% |
| 64 | 13.31 to 13.47 | 0.36 | 0.08 | 0.691 | O 79% |
| 65 | 13.95 to 14.17 | 0.82 | 0.06 | 0.666 | O 71% |
| 66 | 14.16 to 14.95 | 0.89 | 0.02 | 0.647 | O 81% |
| 67 | 14.78 to 15.52 | 0.62 | 0.01 | 0.628 | O 74% |
| 68 | 15.52 to 15.88 | 0.66 | 0.04 | 0.606 | O 72% |
| 69 | 15.97 to 16.28 | 0.60 | 0.06 | 0.590 | O 78% |
| 70 | 16.18 to 16.57 | 0.58 | 0.03 | 0.581 | O 85% |
| 71 | 16.42 to 16.86 | 0.58 | 0.04 | 0.573 | O 85% |
| 72 | 17.01 to 17.23 | 0.58 | 0.05 | 0.554 | O 73% |
| 73 | 17.21 to 17.38 | 0.61 | 0.04 | 0.548 | O 71% |
| 74 | 17.40 to 17.66 | 0.62 | 0.05 | 0.541 | O 73% |
| 75 | 20.82 to 21.07 | 0.34 | 0.06 | 0.423 | O 86% |
| 76 | 21.06 to 21.36 | 0.34 | 0.04 | 0.416 | O 86% |
| 77 | 21.86 to 22.09 | 0.30 | 0.02 | 0.391 | O 86% |
| 78 | 22.02 to 22.37 | 0.30 | 0.04 | 0.383 | O 87% |
| 79 | 22.85 to 23.19 | 0.28 | 0.18 | 0.359 | O 88% |
| 80 | 22.98 to 23.45 | 0.27 | 0.10 | 0.354 | O 89% |
| 81 | 23.22 to 23.57 | 0.32 | 0.09 | 0.348 | O 88% |
| 82 | 23.64 to 23.84 | 0.39 | 0.04 | 0.339 | O 87% |
| 83 | 23.85 to 23.99 | 0.37 | 0.08 | 0.333 | O 89% |
| 84 | 24.18 to 24.52 | 0.22 | 0.04 | 0.320 | O 89% |
| 85 | 24.84 to 25.24 | 0.25 | 0.11 | 0.303 | O 89% |
| 86 | 25.19 to 25.79 | 0.10 | 0.02 | 0.292 | O 92% |
| 87 | 25.72 to 25.96 | 0.04 | 0.02 | 0.283 | O 93% |
| 88 | 26.16 to 26.39 | 0.05 | 0.01 | 0.272 | O 94% |
| 89 | 26.68 to 26.88 | 0.09 | 0.01 | 0.260 | O 93% |
| 90 | 28.17 to 28.37 | 0.20 | 0.01 | 0.228 | O 94% |

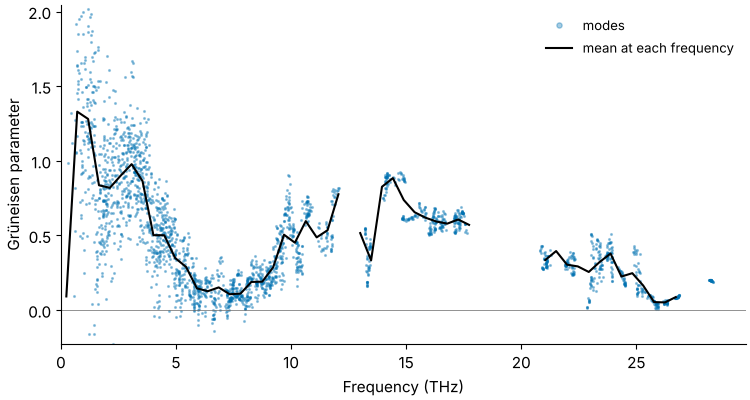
The volume Grüneisen parameters of 2,500 modes of S4 picked at random from the mesh, of which 20 lie outside the plot. A positive one softens as the crystal swells. Modes with a negative one hold 1.7% of the heat capacity at 300 K.

#### Expansion to first order

Warming at a fixed cell builds up a thermal pressure, positive in compression, whose slope with temperature is Σ c·γᵢ/V over the modes, where c is a mode's heat capacity. Letting the cell yield turns that into α = S·Σ c·γ/V. At 300 K, Cv = 2.3330 k per atom and V = 16.577 Å³ per atom, so Cv/V = 1.9432 MPa/K.

| Direction | γ, weighted by heat capacity | Thermal pressure's slope (MPa/K) | α (10⁻⁶/K) |
| --- | --- | --- | --- |
| xx | 0.737 | 1.432 | 25.99 |
| yy | 0.483 | 0.939 | −1.36 |
| zz | 0.477 | 0.927 | 2.41 |
| yz | −0.053 | −0.103 | −2.93 |
| xz | −0.097 | −0.188 | −8.53 |
| xy | −0.044 | −0.086 | 1.83 |

The first three add up to a volume coefficient of 27.0×10⁻⁶/K, and the shears are engineering strains. The tensor's principal values are −1.9, 2.1, 26.8×10⁻⁶/K. Zero-point motion alone swells the static cell by 0.53% in volume. The heat capacity at constant pressure adds T·V·α·C·α, which is 0.0144 k per atom at 300 K.

| T (K) | γ = αBV/Cv | α along a (10⁻⁶/K) | along b | along c | α volume | Volume over the static one (%) | Cp (J/(K mol of atoms)) |
| --- | --- | --- | --- | --- | --- | --- | --- |
| 30 | 1.153 | 11.44 | −1.96 | −1.14 | 7.75 | 0.542 | 2.848 |
| 40 | 1.049 | 14.12 | −2.07 | −1.03 | 10.42 | 0.551 | 4.211 |
| 50 | 0.967 | 16.09 | −2.03 | −0.91 | 12.55 | 0.562 | 5.501 |
| 75 | 0.826 | 19.12 | −1.79 | −0.61 | 16.16 | 0.599 | 8.296 |
| 100 | 0.745 | 20.91 | −1.60 | −0.29 | 18.50 | 0.642 | 10.542 |
| 125 | 0.697 | 22.19 | −1.44 | 0.02 | 20.29 | 0.691 | 12.367 |
| 150 | 0.666 | 23.18 | −1.27 | 0.32 | 21.77 | 0.743 | 13.887 |
| 200 | 0.629 | 24.60 | −0.91 | 0.88 | 24.11 | 0.858 | 16.298 |
| 250 | 0.606 | 25.50 | −0.56 | 1.33 | 25.80 | 0.983 | 18.122 |
| 300 | 0.590 | 26.09 | −0.26 | 1.68 | 27.04 | 1.116 | 19.518 |
| 350 | 0.579 | 26.49 | −0.03 | 1.95 | 27.95 | 1.253 | 20.589 |
| 400 | 0.571 | 26.77 | 0.16 | 2.16 | 28.62 | 1.395 | 21.417 |
| 450 | 0.564 | 26.97 | 0.31 | 2.32 | 29.13 | 1.539 | 22.065 |
| 500 | 0.559 | 27.12 | 0.43 | 2.44 | 29.52 | 1.686 | 22.577 |
| 600 | 0.553 | 27.33 | 0.60 | 2.61 | 30.07 | 1.984 | 23.324 |
| 700 | 0.548 | 27.45 | 0.71 | 2.73 | 30.43 | 2.287 | 23.833 |
| 800 | 0.545 | 27.54 | 0.79 | 2.81 | 30.67 | 2.592 | 24.198 |
| 900 | 0.543 | 27.60 | 0.85 | 2.86 | 30.84 | 2.900 | 24.474 |
| 1000 | 0.542 | 27.64 | 0.89 | 2.90 | 30.96 | 3.209 | 24.689 |

Under 30 K the mesh is too coarse for the few modes that count.

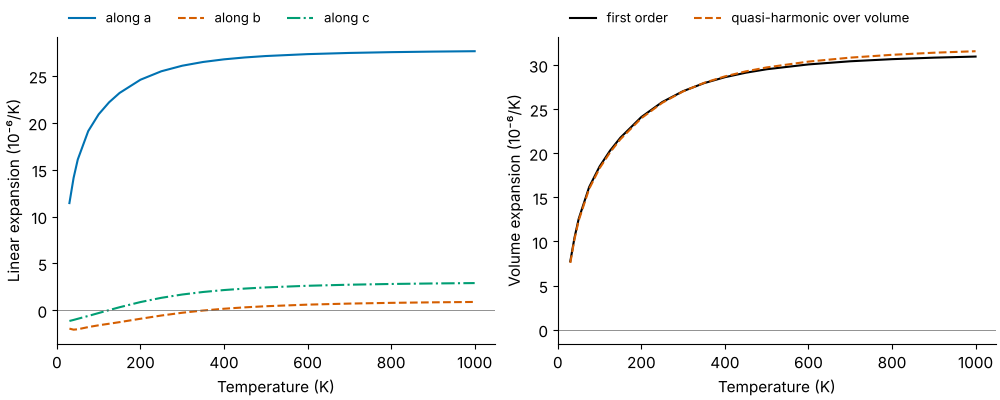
The coefficients of thermal expansion of S4, along the conventional cell's axes to first order (left) and of its volume (right). The quasi-harmonic curve ends where its least free energy leaves the volumes in the fit, or at 1,000 K.

#### The quasi-harmonic approximation over volume

At each of these volumes the cell's shape and the atoms were relaxed in the static potential, and the phonons were calculated again. Energies are in meV per atom, the static one being measured from the static minimum.

| Change (%) | Volume (Å³/atom) | Static energy | Static pressure (GPa) | Lowest mode (THz) | Mean (THz) | Phonons' free energy at 0 K | 300 K | 600 K | 900 K | In the fit |
| --- | --- | --- | --- | --- | --- | --- | --- | --- | --- | --- |
| 0.0 | 16.577 | 0.00 | 0.000 | 0.20i | 10.062 | 62.42 | 21.02 | −83.74 | −225.37 | yes |
| 1.0 | 16.742 | 0.21 | −0.407 | 0.21i | 10.023 | 62.18 | 20.49 | −84.68 | −226.76 | yes |
| 2.0 | 16.908 | 0.83 | −0.776 | 0.21i | 9.982 | 61.93 | 19.92 | −85.71 | −228.27 | yes |
| 3.5 | 17.157 | 2.43 | −1.268 | 0.21i | 9.940 | 61.66 | 19.33 | −86.79 | −229.85 | yes |
| 5.0 | 17.405 | 4.73 | −1.694 | 0.19i | 9.903 | 61.43 | 18.83 | −87.69 | −231.16 | yes |
| 7.0 | 17.737 | 8.74 | −2.161 | 0.19i | 9.857 | 61.15 | 18.14 | −88.95 | −233.02 | yes |
| 9.5 | 18.151 | 14.95 | −2.627 | 0.21i | 9.802 | 60.81 | 17.17 | −90.76 | −235.69 | yes |

The scan's 2 volumes below the static one aren't shown, and the fit uses 2 of them.

Modes that are imaginary or under 0.1 THz are left out of the sums, and take their entropy with them. So the fit uses the longest run of volumes round the static one in which a real lowest mode keeps a third of its frequency, the share that is left out changes by under 0.05%, the cell relaxed, and the results lie on smooth curves.

The static energy is fitted by a third-order Birch–Murnaghan curve, which gives the calculated pressures within 0.02 GPa, and the phonons' free energy by a parabola, which misses it at 300 K by at most 0.110 meV per atom. Their sum F is least at the equilibrium volume. There B = V·∂²F/∂V², α = (∂s/∂V)/B with s the entropy, and Cp = Cv + T·V·B·α².

| T (K) | Volume (Å³/atom) | B (GPa) | α volume (10⁻⁶/K) | The same to first order | Cp (J/(K mol of atoms)) |
| --- | --- | --- | --- | --- | --- |
| 0 | 16.6612 | 41.9 | 0.0 | 0.0 | 0.000 |
| 50 | 16.6659 | 41.8 | 12.4 | 12.6 | 5.528 |
| 75 | 16.6717 | 41.7 | 16.0 | 16.2 | 8.319 |
| 100 | 16.6793 | 41.6 | 18.3 | 18.5 | 10.561 |
| 125 | 16.6869 | 41.5 | 20.1 | 20.3 | 12.385 |
| 150 | 16.6960 | 41.3 | 21.6 | 21.8 | 13.902 |
| 200 | 16.7150 | 41.1 | 24.0 | 24.1 | 16.309 |
| 250 | 16.7355 | 40.8 | 25.7 | 25.8 | 18.128 |
| 300 | 16.7579 | 40.5 | 27.0 | 27.0 | 19.517 |
| 350 | 16.7808 | 40.2 | 28.0 | 27.9 | 20.582 |
| 400 | 16.8046 | 39.9 | 28.7 | 28.6 | 21.403 |
| 450 | 16.8289 | 39.6 | 29.3 | 29.1 | 22.044 |
| 500 | 16.8537 | 39.3 | 29.7 | 29.5 | 22.549 |
| 600 | 16.9047 | 38.8 | 30.4 | 30.1 | 23.282 |
| 700 | 16.9566 | 38.2 | 30.8 | 30.4 | 23.776 |
| 800 | 17.0091 | 37.7 | 31.2 | 30.7 | 24.127 |
| 900 | 17.0624 | 37.2 | 31.4 | 30.8 | 24.387 |
| 1000 | 17.1163 | 36.7 | 31.6 | 31.0 | 24.588 |

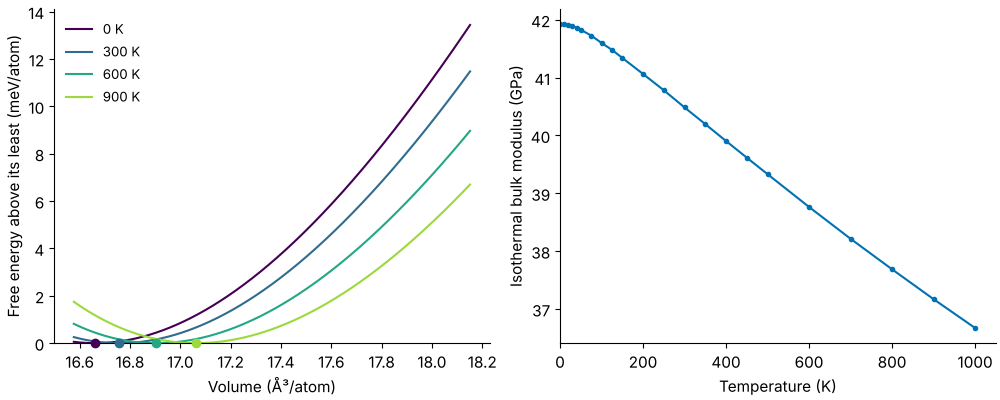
The fitted quasi-harmonic free energy of S4 against volume, each curve measured from its own lowest value, with a dot on each minimum that lies inside the range (left). The bulk modulus is the curvature at the minimum (right). Volumes below the static one aren't shown.

#### Error bars

A repeat of S4 in a supercell of 150 atoms had 0.40% of its interpolated modes imaginary beyond 0.3i THz, so it gives no value, and the results are sensitive to those settings.

The fit over volume was repeated without an outer volume.

| Fit | B (GPa) | α volume (10⁻⁶/K) |
| --- | --- | --- |
| All volumes | 40.48 | 27.01 |
| Without the smallest | 40.73 | 27.42 |
| Without the largest | 41.24 | 26.91 |

The potential was tested against r²SCAN+rVV10 in a cell of 30 atoms of S4, at rest and with every atom moved at random by about 0.06 Å along each axis, one way and then the opposite way. The part of the forces that changes sign is harmonic, and the part that keeps its sign is anharmonic.

| Part | DFT's rms force (eV/Å) | The potential's over DFT's, by least squares | Rms miss |
| --- | --- | --- | --- |
| Harmonic | 1.7844 | 0.97 | 6% |
| Anharmonic | 0.4685 | 0.94 | 9% |

Scaling each set of constants to match DFT gives a further row. The expansion goes as the cubic constants over the square of the harmonic ones, γ as their plain ratio, B as the harmonic ones, and the entropy as −1.5R times their logarithm.

| Value | Source | Arithmetic | Change |
| --- | --- | --- | --- |
| Volume expansion, first order (10⁻⁶/K) | the two theories | 27.01 − 27.04 | −0.03 |
| Volume expansion, first order (10⁻⁶/K) | the potential against DFT | 27.04 × (0.97²/0.94 − 1) | 0.03 |
| Volume expansion, quasi-harmonic over volume (10⁻⁶/K) | the two theories | 27.04 − 27.01 | 0.03 |
| Volume expansion, quasi-harmonic over volume (10⁻⁶/K) | the fit's range | 27.42 − 27.01 | 0.41 |
| Volume expansion, quasi-harmonic over volume (10⁻⁶/K) | the potential against DFT | 27.01 × (0.97²/0.94 − 1) | 0.03 |
| Grüneisen parameter, αBV/Cv | the two theories | −0.03 × 0.0218, which is BV/Cv in 10⁶ K | 0.00 |
| Grüneisen parameter, αBV/Cv | the potential against DFT | 0.59 × (0.97/0.94 − 1) | 0.02 |
| Cp (J/(K mol of atoms)) | the expansion's bar | 2 × 0.04/30.78 × 0.12, which is Cp − Cv; 30.78 is the sum of the principal expansions without their signs | 0.00 |
| Vibrational entropy (J/(K mol of atoms)) | the potential against DFT | 1.5R × ln 0.97 | −0.38 |
| Static bulk modulus (GPa) | the potential against DFT | 42.42 × (1/0.97 − 1) | 1.31 |
| Bulk modulus, quasi-harmonic over volume (GPa) | the fit's range | 41.24 − 40.48 | 0.76 |
| Bulk modulus, quasi-harmonic over volume (GPa) | the potential against DFT | 40.48 × (1/0.97 − 1) | 1.25 |

A value's bar is the root of the sum of the squares of its changes, and at least one in the last place that is printed.

### The polymorph's values

| At 300 K | Value | Error bar | The bar covers |
| --- | --- | --- | --- |
| Volume expansion, first order (10⁻⁶/K) | 27.0 | ±0.1 | the two theories; the potential against DFT |
| Volume expansion, quasi-harmonic over volume (10⁻⁶/K) | 27.0 | ±0.4 | the two theories; the fit's range; the potential against DFT |
| Grüneisen parameter, αBV/Cv | 0.59 | ±0.02 | the two theories; the potential against DFT |
| Cp (J/(K mol of atoms)) | 19.52 | ±0.01 | the expansion's bar |
| Vibrational entropy (J/(K mol of atoms)) | 25.61 | ±0.38 | the potential against DFT |
| Static bulk modulus (GPa) | 42.4 | ±1.3 | the potential against DFT |
| Bulk modulus, quasi-harmonic over volume (GPa) | 40.5 | ±1.5 | the fit's range; the potential against DFT |
| Cp (J/(g K)) | 0.296 | ±0.001 | the expansion's bar |
| Debye temperature of the hot limit, from the mean square frequency (K) | 791 | not calculated | nothing |

The linear expansion of S4 at 300 K, to first order and in 10⁻⁶/K, is:

| Run | Along a | Along b | Along c | Least principal value | Middle | Greatest |
| --- | --- | --- | --- | --- | --- | --- |
| Main | 26.1 | −0.3 | 1.7 | −1.9 | 2.1 | 26.8 |

No bar covers anharmonicity beyond the quasi-harmonic level or the functional's error. The test against DFT enters only as overall ratios of the forces in a fixed cell, and strains nothing, so the potential's error can be far over these bars, most of all in the bulk modulus. A repeat of S4 in a supercell of 150 atoms had 0.40% of its interpolated modes imaginary beyond 0.3i THz, so it gives no value, and the results are sensitive to those settings. For these phonons DFT's structure of S4 was relaxed afresh in PET-MAD, which changed it by −0.7% in volume and up to 0.30 Å in an atom's place. The phonons are those of the result, which can differ from the search's structure too. With the force constants interpolated between the supercell's own wave vectors, S4 has imaginary modes down to 0.22i THz, which are left out of any sum that meets them. At q = (−1/30, −1/15, 4/15) in the conventional cell's reciprocal axes, interpolation gives 0.22i THz, and a supercell that holds that wave vector gives 0.39 THz. So that mode is an artefact of the interpolation. No separate long-range electric term is added to the phonons, so the splitting of longitudinal from transverse optical modes is missing at Γ and rough near it. Values above room temperature assume that the phase survives. The electrons' heat capacity is left out.

## Thermal conductivity of the lattice of polymorph S4

The potential here is PET-MAD (pet-mad-s v1.6.0), an open one that learned r²SCAN and covers these elements. It has no spin–orbit coupling, and no bar covers that. Po is given a mass of 208.98, and the heat and damage of radioactive decay are left out.

Phonons carry heat in two ways. Each mode travels as a particle until it is scattered, which gives κ = Σ c·v·v·τ/V from its heat capacity c, group velocity v and lifetime τ. Where branches lie closer together than their widths, heat also passes between them like a wave. That second part, the coherence, comes from the terms of the Green–Kubo formula that join two different branches at one wave vector, each weighted by a Lorentzian of their difference in frequency with the sum of their widths. It is negligible in simple crystals, but its share grows with temperature, and it can dominate in large or soft cells. Both need the modes' widths, and so the cubic part of the energy.

### Polymorph S4

The structure (30 atoms in the primitive cell) is at rest in the potential, and its harmonic constants come from a supercell of 360 atoms.

#### How anharmonic it is

Six supercells were drawn at each temperature from the harmonic phonons' own distribution of displacements, with zero-point motion and without modes under 0.3 THz. The measure is the rms of the force that the harmonic constants miss, over the rms of the whole force. Perturbation theory is taken here to be rough where that passes 0.4.

| T (K) | All atoms | O | Ge | Po |
| --- | --- | --- | --- | --- |
| 100 | 0.199 | 0.189 | 0.211 | 0.208 |
| 300 | 0.251 | 0.246 | 0.241 | 0.313 |
| 600 | 0.342 | 0.358 | 0.313 | 0.366 |

#### Third-order force constants

Each atom of the primitive cell was moved by ±0.03 Å along each axis, together with each atom within 5.75 Å of it, in a supercell of 150 atoms. That took 53,568 supercells. From the force F on a third atom, Φ = −[F(+,+) − F(+,−) − F(−,+) + F(−,−)]/(4h²), where h is the step. The constants were kept for the 36,894 ordered sets of three atoms, the first in the primitive cell, that all lie within that range of one another. They should not depend on the order of the three, and averaging over the orders changed them by 0.27%. They should also sum to zero over any one atom, since moving the whole crystal costs nothing. The cut-off breaks that rule slightly, and restoring it changed them by 0.82%.

#### Widths

A mode decays into two others, or merges with one, at a rate given by the golden rule, and its width is that rate over 2π. The sum runs over a mesh of 180 wave vectors, of which 91 are distinct, with tetrahedra for the conservation of energy. Natural isotopes add a width that doesn't depend on temperature. Widths here are full widths in THz, and a lifetime is τ = 1/(2π × width). These are the optical modes at Γ. The rule fails for a mode that is wider than its frequency, and overstates the isotopes' width in a flat branch. No separate long-range electric term is added to the phonons, so the splitting of longitudinal from transverse optical modes is missing at Γ and rough near it.

| Mode | THz | Width at 100 K | 300 K | 600 K | From isotopes | Lifetime at 300 K (ps) |
| --- | --- | --- | --- | --- | --- | --- |
| 4 | 0.88 | 0.0115 | 0.0388 | 0.0788 | 0.0000 | 4.11 |
| 5 | 1.00 | 0.0074 | 0.0259 | 0.0529 | 0.0000 | 6.14 |
| 6 | 1.12 | 0.0112 | 0.0383 | 0.0781 | 0.0000 | 4.15 |
| 7 | 1.30 | 0.0132 | 0.0449 | 0.0914 | 0.0000 | 3.54 |
| 8 | 1.33 | 0.0085 | 0.0288 | 0.0586 | 0.0000 | 5.53 |
| 9 | 1.50 | 0.0113 | 0.0385 | 0.0783 | 0.0000 | 4.13 |
| 10 | 1.91 | 0.0164 | 0.0561 | 0.1144 | 0.0000 | 2.83 |
| 11 | 1.97 | 0.0122 | 0.0402 | 0.0816 | 0.0001 | 3.95 |
| 12 | 2.08 | 0.0264 | 0.0917 | 0.1872 | 0.0002 | 1.73 |
| 13 | 2.27 | 0.0246 | 0.0873 | 0.1789 | 0.0004 | 1.82 |
| 14 | 2.37 | 0.0207 | 0.0719 | 0.1471 | 0.0002 | 2.21 |
| 15 | 2.66 | 0.0237 | 0.0791 | 0.1607 | 0.0003 | 2.00 |
| 16 | 2.71 | 0.0341 | 0.1192 | 0.2438 | 0.0002 | 1.33 |
| 17 | 2.89 | 0.0289 | 0.0966 | 0.1961 | 0.0002 | 1.65 |
| 18 | 3.08 | 0.0277 | 0.0895 | 0.1811 | 0.0001 | 1.78 |
| 19 | 3.15 | 0.0444 | 0.1527 | 0.3118 | 0.0003 | 1.04 |
| 20 | 3.28 | 0.0323 | 0.1094 | 0.2230 | 0.0002 | 1.45 |
| 21 | 3.41 | 0.0429 | 0.1469 | 0.2992 | 0.0004 | 1.08 |
| 22 | 3.61 | 0.0444 | 0.1452 | 0.2947 | 0.0003 | 1.09 |
| 23 | 3.76 | 0.0460 | 0.1409 | 0.2832 | 0.0002 | 1.13 |
| 24 | 3.85 | 0.0498 | 0.1636 | 0.3333 | 0.0002 | 0.971 |
| 25 | 3.92 | 0.0477 | 0.1579 | 0.3220 | 0.0002 | 1.01 |
| 26 | 4.08 | 0.0436 | 0.1449 | 0.2954 | 0.0005 | 1.09 |
| 27 | 4.25 | 0.0333 | 0.1196 | 0.2467 | 0.0006 | 1.32 |
| 28 | 4.33 | 0.0508 | 0.1652 | 0.3355 | 0.0001 | 0.962 |
| 29 | 4.36 | 0.0441 | 0.1508 | 0.3085 | 0.0000 | 1.05 |
| 30 | 4.55 | 0.0537 | 0.1745 | 0.3544 | 0.0009 | 0.907 |
| 31 | 4.66 | 0.0417 | 0.1421 | 0.2907 | 0.0014 | 1.11 |
| 32 | 4.84 | 0.0409 | 0.1352 | 0.2758 | 0.0005 | 1.17 |
| 33 | 4.94 | 0.0495 | 0.1715 | 0.3518 | 0.0010 | 0.922 |
| 34 | 5.13 | 0.0478 | 0.1629 | 0.3332 | 0.0043 | 0.952 |
| 35 | 5.28 | 0.0490 | 0.1694 | 0.3492 | 0.0017 | 0.930 |
| 36 | 5.41 | 0.0564 | 0.1888 | 0.3853 | 0.0018 | 0.835 |
| 37 | 5.66 | 0.0593 | 0.2018 | 0.4149 | 0.0007 | 0.786 |
| 38 | 5.78 | 0.0383 | 0.1293 | 0.2665 | 0.0036 | 1.20 |
| 39 | 5.95 | 0.0690 | 0.2332 | 0.4791 | 0.0010 | 0.679 |
| 40 | 6.34 | 0.0573 | 0.2002 | 0.4155 | 0.0005 | 0.793 |
| 41 | 6.53 | 0.0540 | 0.1997 | 0.4190 | 0.0007 | 0.794 |
| 42 | 6.93 | 0.0725 | 0.2361 | 0.4878 | 0.0036 | 0.664 |
| 43 | 7.22 | 0.0684 | 0.2228 | 0.4598 | 0.0034 | 0.704 |
| 44 | 7.38 | 0.0724 | 0.2346 | 0.4813 | 0.0063 | 0.661 |
| 45 | 7.51 | 0.0679 | 0.2248 | 0.4617 | 0.0083 | 0.683 |
| 46 | 7.66 | 0.0695 | 0.2304 | 0.4769 | 0.0041 | 0.679 |
| 47 | 7.98 | 0.0597 | 0.2101 | 0.4416 | 0.0041 | 0.743 |
| 48 | 8.08 | 0.0798 | 0.2824 | 0.5877 | 0.0041 | 0.555 |
| 49 | 8.52 | 0.0696 | 0.2392 | 0.5006 | 0.0096 | 0.640 |
| 50 | 8.75 | 0.0791 | 0.2509 | 0.5203 | 0.0022 | 0.629 |
| 51 | 8.89 | 0.0449 | 0.1496 | 0.3116 | 0.0016 | 1.05 |
| 52 | 9.04 | 0.0656 | 0.2135 | 0.4440 | 0.0041 | 0.731 |
| 53 | 9.20 | 0.1446 | 0.4286 | 0.8681 | 0.0013 | 0.370 |
| 54 | 9.32 | 0.0669 | 0.2268 | 0.4767 | 0.0030 | 0.693 |
| 55 | 9.56 | 0.0593 | 0.2007 | 0.4250 | 0.0007 | 0.790 |
| 56 | 9.76 | 0.1661 | 0.4632 | 0.9288 | 0.0037 | 0.341 |
| 57 | 9.90 | 0.1232 | 0.3582 | 0.7224 | 0.0061 | 0.437 |
| 58 | 10.20 | 0.1235 | 0.3682 | 0.7554 | 0.0076 | 0.423 |
| 59 | 10.48 | 0.1666 | 0.4899 | 1.0063 | 0.0051 | 0.322 |
| 60 | 10.64 | 0.1692 | 0.4748 | 0.9639 | 0.0037 | 0.333 |
| 61 | 11.13 | 0.1446 | 0.3889 | 0.7888 | 0.0014 | 0.408 |
| 62 | 11.84 | 0.1529 | 0.5185 | 1.1680 | 0.0075 | 0.303 |
| 63 | 13.19 | 0.1711 | 0.3999 | 0.7857 | 0.0004 | 0.398 |
| 64 | 13.31 | 0.1296 | 0.3172 | 0.6327 | 0.0724 | 0.409 |
| 65 | 13.94 | 0.1424 | 0.3406 | 0.6726 | 0.0000 | 0.467 |
| 66 | 14.15 | 0.1407 | 0.3308 | 0.6532 | 0.0011 | 0.480 |
| 67 | 14.77 | 0.1650 | 0.3841 | 0.7609 | 0.0006 | 0.414 |
| 68 | 15.51 | 0.2378 | 0.5048 | 0.9735 | 0.0000 | 0.315 |
| 69 | 16.26 | 0.2383 | 0.4780 | 0.9112 | 0.0149 | 0.323 |
| 70 | 16.52 | 0.1725 | 0.3434 | 0.6517 | 0.0203 | 0.438 |
| 71 | 16.65 | 0.1077 | 0.2360 | 0.4578 | 0.0119 | 0.642 |
| 72 | 17.05 | 0.1476 | 0.3041 | 0.5833 | 0.0191 | 0.492 |
| 73 | 17.23 | 0.1150 | 0.2316 | 0.4437 | 0.0372 | 0.592 |
| 74 | 17.59 | 0.1787 | 0.3699 | 0.7084 | 0.0090 | 0.420 |
| 75 | 20.81 | 0.1030 | 0.1974 | 0.3708 | 0.0000 | 0.806 |
| 76 | 21.17 | 0.2054 | 0.3393 | 0.6111 | 0.0293 | 0.432 |
| 77 | 21.94 | 0.1271 | 0.2394 | 0.4475 | 0.0566 | 0.538 |
| 78 | 22.02 | 0.1845 | 0.3290 | 0.6054 | 0.0253 | 0.449 |
| 79 | 22.84 | 0.1437 | 0.2921 | 0.5510 | 0.0000 | 0.545 |
| 80 | 23.01 | 0.0990 | 0.1990 | 0.3753 | 0.0313 | 0.691 |
| 81 | 23.25 | 0.1273 | 0.2242 | 0.4081 | 0.0215 | 0.648 |
| 82 | 23.67 | 0.4100 | 0.6151 | 1.0687 | 0.0127 | 0.254 |
| 83 | 23.85 | 0.0891 | 0.1646 | 0.3032 | 0.0000 | 0.967 |
| 84 | 24.49 | 0.1004 | 0.2010 | 0.3766 | 0.0513 | 0.631 |
| 85 | 24.87 | 0.1178 | 0.2478 | 0.4677 | 0.0035 | 0.633 |
| 86 | 25.72 | 0.1137 | 0.2121 | 0.3863 | 0.0208 | 0.683 |
| 87 | 25.85 | 0.1100 | 0.2083 | 0.3811 | 0.0500 | 0.616 |
| 88 | 26.19 | 0.1019 | 0.1884 | 0.3417 | 0.0706 | 0.615 |
| 89 | 26.82 | 0.0968 | 0.1516 | 0.2625 | 0.1809 | 0.479 |
| 90 | 28.26 | 0.0667 | 0.1137 | 0.2001 | 0.2075 | 0.495 |

Over the whole mesh at 300 K, with the branches numbered by frequency and the means weighted by heat capacity:

| Branch | Mean THz | Heat capacity (kJ/(m³ K)) | Mean speed (km/s) | Mean width (THz) | Particle conductivity (mW/(m K)) |
| --- | --- | --- | --- | --- | --- |
| 1 | 0.66 | 27.1 | 0.541 | 0.0296 | 48.0 |
| 2 | 0.84 | 27.6 | 0.685 | 0.0340 | 87.1 |
| 3 | 1.05 | 27.5 | 0.794 | 0.0363 | 59.5 |
| 4 | 1.24 | 27.7 | 0.581 | 0.0410 | 21.0 |
| 5 | 1.34 | 27.7 | 0.533 | 0.0503 | 17.5 |
| 6 | 1.46 | 27.6 | 0.629 | 0.0497 | 17.8 |
| 7 | 1.58 | 27.6 | 0.611 | 0.0556 | 15.1 |
| 8 | 1.71 | 27.6 | 0.681 | 0.0590 | 17.9 |
| 9 | 1.82 | 27.6 | 0.645 | 0.0645 | 17.4 |
| 10 | 1.97 | 27.5 | 0.497 | 0.0687 | 7.3 |
| 11 | 2.10 | 27.5 | 0.570 | 0.0725 | 8.1 |
| 12 | 2.23 | 27.5 | 0.601 | 0.0811 | 9.0 |
| 13 | 2.38 | 27.4 | 0.573 | 0.0873 | 7.2 |
| 14 | 2.54 | 27.4 | 0.493 | 0.0997 | 5.4 |
| 15 | 2.68 | 27.3 | 0.477 | 0.1072 | 4.0 |
| 16 | 2.81 | 27.3 | 0.358 | 0.1054 | 2.3 |
| 17 | 2.95 | 27.3 | 0.446 | 0.1073 | 3.3 |
| 18 | 3.12 | 27.2 | 0.464 | 0.1064 | 3.5 |
| 19 | 3.23 | 27.2 | 0.379 | 0.1069 | 2.3 |
| 20 | 3.33 | 27.1 | 0.443 | 0.1127 | 3.1 |
| 21 | 3.44 | 27.1 | 0.416 | 0.1138 | 2.8 |
| 22 | 3.55 | 27.0 | 0.393 | 0.1206 | 2.3 |
| 23 | 3.65 | 27.0 | 0.437 | 0.1268 | 2.7 |
| 24 | 3.76 | 26.9 | 0.407 | 0.1341 | 2.3 |
| 25 | 3.89 | 26.9 | 0.454 | 0.1473 | 2.4 |
| 26 | 4.04 | 26.8 | 0.440 | 0.1511 | 2.4 |
| 27 | 4.17 | 26.8 | 0.337 | 0.1389 | 1.3 |
| 28 | 4.29 | 26.7 | 0.322 | 0.1429 | 1.2 |
| 29 | 4.42 | 26.6 | 0.436 | 0.1383 | 2.3 |
| 30 | 4.54 | 26.6 | 0.430 | 0.1498 | 2.1 |
| 31 | 4.68 | 26.5 | 0.418 | 0.1510 | 2.0 |
| 32 | 4.81 | 26.4 | 0.423 | 0.1558 | 1.9 |
| 33 | 4.95 | 26.4 | 0.474 | 0.1720 | 2.2 |
| 34 | 5.12 | 26.3 | 0.423 | 0.1669 | 1.8 |
| 35 | 5.28 | 26.2 | 0.525 | 0.1747 | 2.7 |
| 36 | 5.45 | 26.1 | 0.384 | 0.1807 | 1.4 |
| 37 | 5.68 | 25.9 | 0.527 | 0.1923 | 2.7 |
| 38 | 5.83 | 25.8 | 0.399 | 0.1855 | 1.6 |
| 39 | 5.99 | 25.7 | 0.380 | 0.1942 | 1.3 |
| 40 | 6.25 | 25.6 | 0.486 | 0.1781 | 2.5 |
| 41 | 6.59 | 25.3 | 0.439 | 0.2063 | 1.7 |
| 42 | 6.90 | 25.1 | 0.440 | 0.2131 | 1.5 |
| 43 | 7.23 | 24.9 | 0.413 | 0.2275 | 1.2 |
| 44 | 7.40 | 24.7 | 0.312 | 0.2233 | 0.8 |
| 45 | 7.57 | 24.6 | 0.344 | 0.2033 | 1.0 |
| 46 | 7.78 | 24.4 | 0.400 | 0.2165 | 1.1 |
| 47 | 8.06 | 24.2 | 0.316 | 0.2345 | 0.7 |
| 48 | 8.24 | 24.1 | 0.483 | 0.2282 | 1.8 |
| 49 | 8.46 | 23.9 | 0.392 | 0.2247 | 1.0 |
| 50 | 8.71 | 23.7 | 0.466 | 0.2354 | 1.3 |
| 51 | 8.93 | 23.5 | 0.366 | 0.2236 | 0.8 |
| 52 | 9.11 | 23.3 | 0.473 | 0.2670 | 1.3 |
| 53 | 9.31 | 23.1 | 0.405 | 0.3079 | 0.9 |
| 54 | 9.48 | 23.0 | 0.503 | 0.2927 | 1.2 |
| 55 | 9.66 | 22.8 | 0.387 | 0.3558 | 0.6 |
| 56 | 9.86 | 22.7 | 0.457 | 0.4207 | 0.7 |
| 57 | 10.03 | 22.5 | 0.365 | 0.3726 | 0.6 |
| 58 | 10.25 | 22.3 | 0.352 | 0.3816 | 0.5 |
| 59 | 10.46 | 22.1 | 0.376 | 0.4041 | 0.5 |
| 60 | 10.72 | 21.8 | 0.449 | 0.4606 | 0.7 |
| 61 | 11.40 | 21.2 | 0.450 | 0.5276 | 0.6 |
| 62 | 11.82 | 20.8 | 0.356 | 0.5159 | 0.4 |
| 63 | 13.28 | 19.3 | 0.153 | 0.3941 | 0.1 |
| 64 | 13.40 | 19.2 | 0.196 | 0.3930 | 0.1 |
| 65 | 14.09 | 18.5 | 0.212 | 0.4627 | 0.2 |
| 66 | 14.59 | 18.0 | 0.739 | 0.3032 | 2.4 |
| 67 | 15.12 | 17.4 | 0.696 | 0.3850 | 1.3 |
| 68 | 15.71 | 16.8 | 0.379 | 0.3915 | 0.4 |
| 69 | 16.13 | 16.4 | 0.318 | 0.3634 | 0.3 |
| 70 | 16.38 | 16.1 | 0.451 | 0.2877 | 0.8 |
| 71 | 16.61 | 15.9 | 0.491 | 0.2839 | 1.0 |
| 72 | 17.12 | 15.4 | 0.255 | 0.3349 | 0.2 |
| 73 | 17.29 | 15.2 | 0.276 | 0.2892 | 0.2 |
| 74 | 17.48 | 15.0 | 0.280 | 0.3348 | 0.3 |
| 75 | 20.94 | 11.7 | 0.351 | 0.3562 | 0.3 |
| 76 | 21.16 | 11.5 | 0.345 | 0.3623 | 0.3 |
| 77 | 21.96 | 10.8 | 0.335 | 0.2907 | 0.3 |
| 78 | 22.22 | 10.6 | 0.436 | 0.3154 | 0.6 |
| 79 | 23.02 | 10.0 | 0.373 | 0.2601 | 0.4 |
| 80 | 23.21 | 9.8 | 0.484 | 0.2802 | 0.6 |
| 81 | 23.41 | 9.7 | 0.391 | 0.3269 | 0.3 |
| 82 | 23.73 | 9.4 | 0.284 | 0.5038 | 0.1 |
| 83 | 23.92 | 9.3 | 0.225 | 0.2569 | 0.1 |
| 84 | 24.39 | 8.9 | 0.287 | 0.2462 | 0.2 |
| 85 | 25.05 | 8.4 | 0.477 | 0.2606 | 0.5 |
| 86 | 25.48 | 8.1 | 0.531 | 0.2403 | 0.6 |
| 87 | 25.83 | 7.9 | 0.239 | 0.2070 | 0.1 |
| 88 | 26.29 | 7.5 | 0.251 | 0.2501 | 0.1 |
| 89 | 26.77 | 7.2 | 0.187 | 0.3784 | 0.0 |
| 90 | 28.25 | 6.3 | 0.198 | 0.3002 | 0.1 |

The heat capacity comes to 1.94 MJ/(m³ K), and the last column to 0.432 W/(m K). The mean mode moves at 0.44 km/s and has a width of 0.20 THz, against a mean spacing between branches of 28.37/90 = 0.32 THz. Weighted by the particle conductivity, the median speed is 1.15 km/s, the median lifetime 4.7 ps and the median mean free path 4.7 nm.

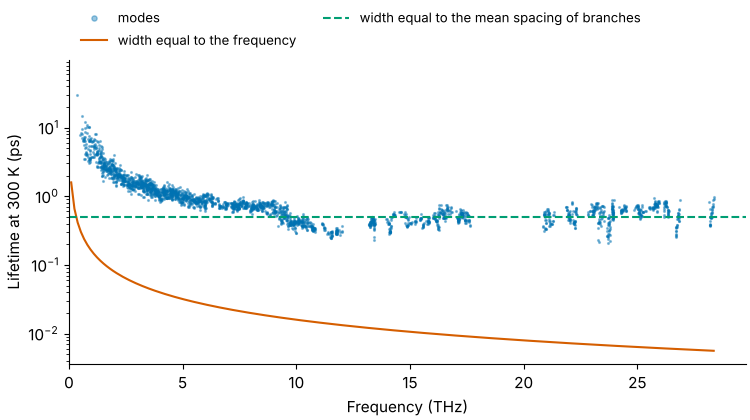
The lifetimes at 300 K of 2,500 modes of S4, picked at random from the mesh's distinct wave vectors. Modes below the dashed line overlap their neighbours, as do some above it where branches crowd. Below the solid line a mode would hardly oscillate, and none of those drawn lies there.

#### The conductivity

Conductivities are in W/(m K). x, y and z are the Cartesian axes in which the conventional cell's unit vectors are a = (1.000, −0.007, −0.014), b = (0.173, 0.985, 0.009), c = (0.079, 0.068, 0.995).

| T (K) | xx | yy | zz | yz | xz | xy | Mean as particles | Mean between branches | Mean in total | Width ÷ frequency, capped at 100%, mean by heat capacity |
| --- | --- | --- | --- | --- | --- | --- | --- | --- | --- | --- |
| 50 | 3.574 | 3.254 | 1.551 | −0.260 | 0.123 | −1.268 | 2.767 | 0.026 | 2.793 | 0.5% |
| 100 | 1.747 | 1.611 | 0.822 | −0.116 | 0.058 | −0.557 | 1.295 | 0.098 | 1.393 | 1.0% |
| 150 | 1.260 | 1.170 | 0.638 | −0.078 | 0.040 | −0.363 | 0.855 | 0.167 | 1.022 | 1.6% |
| 200 | 1.049 | 0.978 | 0.567 | −0.061 | 0.032 | −0.276 | 0.642 | 0.223 | 0.865 | 2.1% |
| 300 | 0.865 | 0.815 | 0.521 | −0.045 | 0.025 | −0.197 | 0.432 | 0.302 | 0.734 | 3.1% |
| 400 | 0.784 | 0.747 | 0.512 | −0.036 | 0.022 | −0.160 | 0.326 | 0.354 | 0.681 | 4.0% |
| 500 | 0.738 | 0.711 | 0.514 | −0.030 | 0.020 | −0.139 | 0.263 | 0.392 | 0.655 | 4.9% |
| 600 | 0.710 | 0.691 | 0.520 | −0.026 | 0.019 | −0.126 | 0.220 | 0.420 | 0.640 | 5.9% |
| 750 | 0.683 | 0.674 | 0.531 | −0.021 | 0.018 | −0.113 | 0.177 | 0.453 | 0.629 | 7.3% |
| 900 | 0.667 | 0.665 | 0.542 | −0.018 | 0.018 | −0.104 | 0.148 | 0.477 | 0.625 | 8.7% |

At 300 K the principal values are 0.514, 0.644 and 1.04, and the terms between branches give 41% of the mean. From 300 to 600 K the mean goes as T to the power −0.20, where particles with a classical heat capacity would give −1. The value at 50 K hangs on few modes, and is the least sure.

With the heat capacity C, the mean conductivity gives the diffusivity κ/C, which sets how fast a change of temperature spreads, and the effusivity √(κC), which sets how much heat a surface takes up.

| T (K) | κ (W/(m K)) | C (MJ/(m³ K)) | Diffusivity (mm²/s) | Effusivity (W √s/(m² K)) |
| --- | --- | --- | --- | --- |
| 100 | 1.39 | 1.05 | 1.32 | 1210 |
| 300 | 0.734 | 1.94 | 0.378 | 1190 |
| 600 | 0.640 | 2.31 | 0.277 | 1220 |

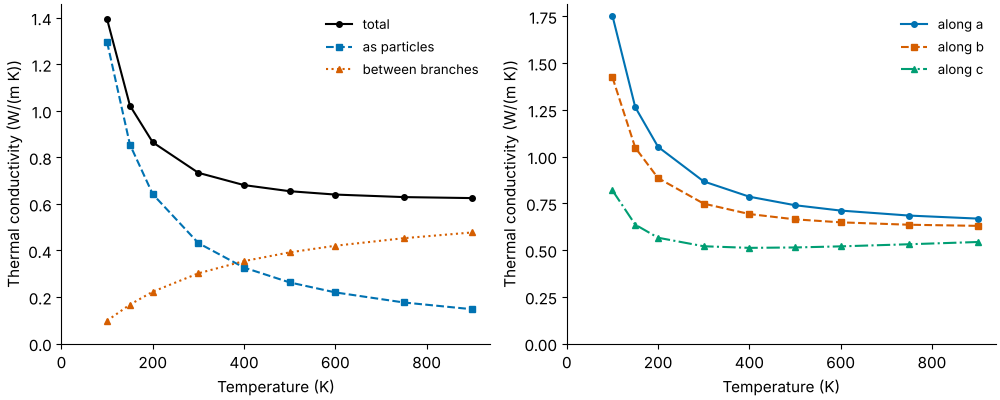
The lattice's thermal conductivity of S4, from the first run (on a mesh, with Lorentzian lines), as the mean over directions with its two parts (left), and in total along the conventional cell's axes (right).

#### Which phonons carry it

| Frequency (THz) | Particle conductivity at 300 K (mW/(m K)) |
| --- | --- |
| 0.00 to 1.42 | 251.8 |
| 1.42 to 2.84 | 91.9 |
| 2.84 to 4.25 | 29.4 |
| 4.25 to 5.67 | 18.9 |
| 5.67 to 7.09 | 9.9 |
| 7.09 to 8.51 | 7.4 |
| 8.51 to 9.93 | 7.0 |
| 9.93 to 11.34 | 2.6 |
| 11.34 to 12.76 | 0.7 |
| 12.76 to 14.18 | 0.4 |
| 14.18 to 15.60 | 3.8 |
| 15.60 to 17.02 | 2.5 |
| 17.02 to 18.44 | 0.7 |
| 18.44 to 19.85 | 0.0 |
| 19.85 to 21.27 | 0.5 |
| 21.27 to 22.69 | 0.9 |
| 22.69 to 24.11 | 1.5 |
| 24.11 to 25.53 | 1.1 |
| 25.53 to 26.94 | 0.6 |
| 26.94 to 28.36 | 0.1 |

| Mean free path up to (nm) | Share of the particle conductivity |
| --- | --- |
| 0.12 | 0.3% |
| 0.24 | 2.1% |
| 0.48 | 8.4% |
| 0.96 | 20.4% |
| 1.9 | 30.9% |
| 3.9 | 44.9% |
| 7.7 | 59.1% |
| 15 | 68.8% |
| 31 | 90.0% |
| 62 | 95.9% |

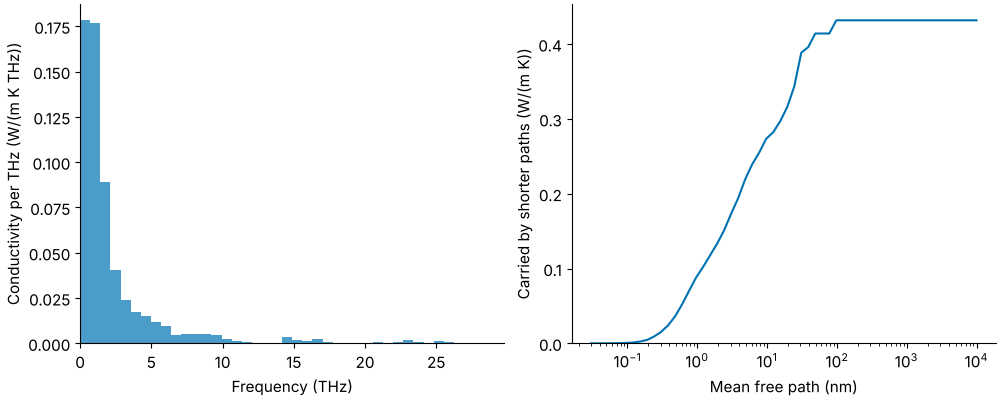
Which phonons of S4 carry the particle part of the conductivity at 300 K, by frequency (left) and accumulated over mean free path (right). Half of it comes from under 1.2 THz, and half from paths shorter than 4.7 nm.

Walls a distance L apart add a rate of about v/L to each mode. This is the mean conductivity with them, taking the terms between branches as unchanged, beside that of an isotopically pure crystal.

| T (K) | Large crystal | L = 10 nm | L = 30 nm | L = 100 nm | L = 1,000 nm | No isotopes |
| --- | --- | --- | --- | --- | --- | --- |
| 100 | 1.39 | 0.575 | 0.814 | 1.07 | 1.33 | 1.40 |
| 300 | 0.734 | 0.567 | 0.637 | 0.691 | 0.728 | 0.735 |
| 600 | 0.640 | 0.581 | 0.610 | 0.628 | 0.639 | 0.641 |

#### Convergence

At 300 K, as means over directions in W/(m K):

| Run | Wave vectors | Range of the constants (Å) | As particles | Between branches | Total |
| --- | --- | --- | --- | --- | --- |
| Main | 180 | 5.75 | 0.432 | 0.302 | 0.734 |
| Coarser mesh | 84 | 5.75 | 0.376 | 0.301 | 0.677 |
| Coarser mesh and shorter range | 84 | 4.71 | 0.407 | 0.291 | 0.698 |

The bar below also uses the test against r²SCAN+rVV10 that was made for the thermal expansion, in which the potential's harmonic forces were 0.97 times DFT's, and its anharmonic ones 0.94 times.

The runs' differences give an error bar on the mean at 300 K. Where the finer mesh gives more, what a mesh misses is taken to go as its spacing. The particle part goes as the harmonic constants to the power 3.5, over the square of the cubic ones, and the coherence roughly as the root of the harmonic ones. Scaling each set to match DFT's forces gives the last two rows.

| Source | Arithmetic | Change (W/(m K)) |
| --- | --- | --- |
| Mesh, carried on to an endless one | (0.734 − 0.677)/(∛(180/84) − 1) | 0.197 |
| Range of the constants | 0.698 − 0.677 | 0.021 |
| The potential against DFT, in the particle part | 0.432 × (0.94²/0.97^3.5 − 1) | −0.007 |
| The potential against DFT, in the coherence | 0.302 × (1/√0.97 − 1) | 0.005 |

The root of the sum of their squares is 0.198 W/(m K).

A finite mesh misses the longest sound waves, and relaxation times treat collisions that keep the crystal momentum as if they resisted the flow. Both tend to make the value too low, and leaving out four-phonon scattering and defects makes it too high.

### The polymorph's values

At 300 K the mean is 0.73 ± 0.20 W/(m K). That bar is the mean's alone, and covers the mesh and the range of the third-order constants, and the potential's difference from DFT. It doesn't cover the harmonic supercell's size, four-phonon scattering, the shift of frequencies with temperature or defects, which may matter more.

At 300 K S4 conducts 0.867, 0.748 and 0.520 W/(m K) along its conventional axes a, b and c. Half of its particle part comes from mean free paths under 4.7 nm, and grains of 30 nm would bring the mean down to 0.637 W/(m K).

This is the lattice's part alone. If it is a metal, as in the DFT that relaxed it, the electrons carry heat too and scatter the phonons, and both are left out. For these phonons DFT's structure of S4 was relaxed afresh in PET-MAD, which changed it by −0.7% in volume and up to 0.30 Å in an atom's place. The phonons are those of the result, which can differ from the search's structure too. With the force constants interpolated between the supercell's own wave vectors, S4 has imaginary modes down to 0.22i THz, which are left out of any sum that meets them. At q = (−1/30, −1/15, 4/15) in the conventional cell's reciprocal axes, interpolation gives 0.22i THz, and a supercell that holds that wave vector gives 0.39 THz. So that mode is an artefact of the interpolation. No separate long-range electric term is added to the phonons, so the splitting of longitudinal from transverse optical modes is missing at Γ and rough near it. The values are for a perfect crystal, and assume that the phase survives at each temperature.

The mesh misses the longest sound waves, which its part of the bar doesn't cover. In other structures that left the conductivity too low as a rule, most of all when cold. The Lorentzian lines also overstate the terms between branches, by up to 3% of the mean at 300 K in a rough test with damped oscillators, and by more when hot.

## Powder patterns and thermal motion of polymorph S4

DFT here is VASP in r²SCAN+rVV10.

The potential here is PET-MAD (pet-mad-s v1.6.0), an open one that learned r²SCAN and covers these elements. It has no spin–orbit coupling, and no bar covers that. Po is given a mass of 208.98, and the heat and damage of radioactive decay are left out.

A powder pattern is how a laboratory would recognise the phase. The lines' places follow from the cell by Bragg's law, λ = 2d sin θ, and their strengths from the structure factor F = Σ f·exp(−2π² g·U·g)·exp(2πi g·r), summed over the atoms. Here g is the reciprocal vector of length 1/d, r an atom's place, U its tensor of mean square displacements, and f its scattering strength. For X-rays f starts at the atomic number and falls with sin θ/λ, and for neutrons it's a fixed length, which doesn't grow with the atomic number. Both come from standard tables for neutral, natural atoms. The wavelength is set to λ = 1.5406 Å (copper Kα₁) throughout.

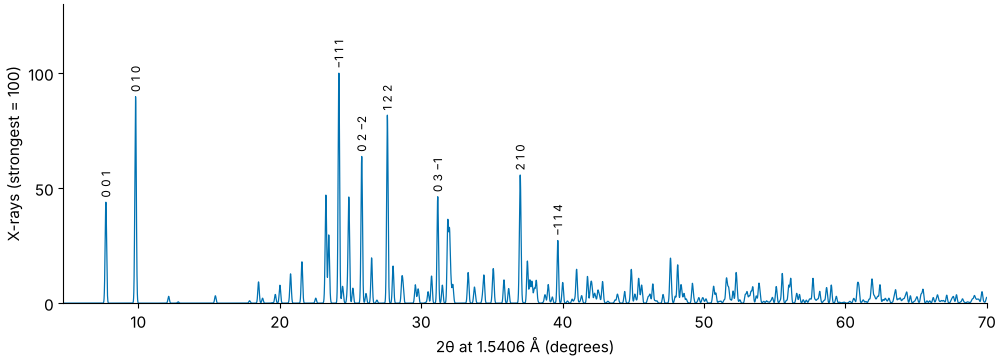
The calculated powder pattern of S4, for X-rays. Lines are given a full width of 0.12°, and some strong peaks are labelled, in the conventional cell of S4, by the reflection that adds the most at their top.

### Polymorph S4

DFT's static cell, in P1, has a = 4.853, b = 9.182 and c = 11.512 Å, with α = 85.9°, β = 84.5° and γ = 79.2°. The thermal strain comes from PET-MAD's phonons in twelve strained cells. To first order it is the elastic compliance times Σ E·γ/V, where E is a mode's energy with its zero-point part, γ its Grüneisen tensor and V the volume. At 300 K that gives 0.89%, 0.09% and 0.15% along a, b and c. The cell then has a = 4.896, b = 9.190 and c = 11.528 Å, with α = 85.9°, β = 84.6° and γ = 79.1°, which is 1.1% larger in volume. The fractional coordinates are left as DFT's.

#### Thermal motion

An atom of mass m has U = Σ E·e·e*/(m·ω²), averaged over the mesh's wave vectors and summed over the branches, where E is a mode's energy with its zero-point part and e the atom's part of its eigenvector. These come from PET-MAD's harmonic phonons, on a mesh of 14×8×6. A finite mesh misses a little of the longest waves' motion. At 300 K the distinct sites have the following, in Å², with B = 8π²U for the mean.

| Element and Wyckoff letter | x | y | z | Least U | Middle | Greatest | Mean U | B |
| --- | --- | --- | --- | --- | --- | --- | --- | --- |
| O a | 0.3020 | 0.9112 | 0.0672 | 0.0082 | 0.0118 | 0.0240 | 0.0147 | 1.16 |
| O a | 0.9758 | 0.8551 | 0.6016 | 0.0084 | 0.0136 | 0.0352 | 0.0191 | 1.51 |
| O a | 0.0023 | 0.0770 | 0.4242 | 0.0079 | 0.0237 | 0.0344 | 0.0220 | 1.74 |
| O a | 0.1908 | 0.8630 | 0.8215 | 0.0089 | 0.0103 | 0.0321 | 0.0171 | 1.35 |
| O a | 0.8644 | 0.7833 | 0.0245 | 0.0087 | 0.0111 | 0.0296 | 0.0165 | 1.30 |
| O a | 0.9031 | 0.6228 | 0.7774 | 0.0085 | 0.0119 | 0.0232 | 0.0145 | 1.15 |
| O a | 0.3949 | 0.6126 | 0.9723 | 0.0096 | 0.0129 | 0.0215 | 0.0147 | 1.16 |
| O a | 0.6780 | 0.9190 | 0.2501 | 0.0079 | 0.0205 | 0.0374 | 0.0220 | 1.73 |
| O a | 0.4338 | 0.6588 | 0.6426 | 0.0107 | 0.0134 | 0.0241 | 0.0161 | 1.27 |
| O a | 0.7034 | 0.3503 | 0.8911 | 0.0074 | 0.0090 | 0.0196 | 0.0120 | 0.95 |
| O a | 0.3141 | 0.3717 | 0.6814 | 0.0092 | 0.0132 | 0.0254 | 0.0159 | 1.26 |
| O a | 0.8680 | 0.5167 | 0.5052 | 0.0078 | 0.0137 | 0.0373 | 0.0196 | 1.55 |
| O a | 0.4153 | 0.1162 | 0.8394 | 0.0078 | 0.0110 | 0.0308 | 0.0166 | 1.31 |
| O a | 0.1779 | 0.3067 | 0.0293 | 0.0110 | 0.0131 | 0.0225 | 0.0155 | 1.23 |
| O a | 0.9678 | 0.1627 | 0.6709 | 0.0079 | 0.0123 | 0.0212 | 0.0138 | 1.09 |
| O a | 0.7013 | 0.1009 | 0.0416 | 0.0080 | 0.0094 | 0.0250 | 0.0141 | 1.11 |
| O a | 0.6814 | 0.4275 | 0.1495 | 0.0075 | 0.0135 | 0.0495 | 0.0235 | 1.86 |
| O a | 0.5103 | 0.0813 | 0.5862 | 0.0089 | 0.0118 | 0.0353 | 0.0187 | 1.48 |
| Ge a | 0.1235 | 0.7446 | 0.7177 | 0.0069 | 0.0084 | 0.0118 | 0.0090 | 0.71 |
| Ge a | 0.6409 | 0.9276 | 0.1030 | 0.0069 | 0.0077 | 0.0123 | 0.0090 | 0.71 |
| Ge a | 0.2180 | 0.7943 | 0.9669 | 0.0074 | 0.0090 | 0.0105 | 0.0090 | 0.71 |
| Ge a | 0.3133 | 0.1823 | 0.7007 | 0.0064 | 0.0095 | 0.0121 | 0.0093 | 0.74 |
| Ge a | 0.4828 | 0.2240 | 0.9507 | 0.0068 | 0.0074 | 0.0112 | 0.0085 | 0.67 |
| Ge a | 0.8832 | 0.0449 | 0.5667 | 0.0072 | 0.0089 | 0.0111 | 0.0091 | 0.71 |
| Po a | 0.7279 | 0.7326 | 0.3898 | 0.0103 | 0.0141 | 0.0189 | 0.0145 | 1.14 |
| Po a | 0.2373 | 0.6118 | 0.2506 | 0.0093 | 0.0146 | 0.0214 | 0.0151 | 1.19 |
| Po a | 0.7280 | 0.4743 | 0.6725 | 0.0067 | 0.0088 | 0.0110 | 0.0088 | 0.70 |
| Po a | 0.8504 | 0.4941 | 0.9951 | 0.0070 | 0.0073 | 0.0107 | 0.0083 | 0.66 |
| Po a | 0.3298 | 0.3405 | 0.4025 | 0.0092 | 0.0134 | 0.0253 | 0.0160 | 1.26 |
| Po a | 0.8576 | 0.2284 | 0.2690 | 0.0117 | 0.0152 | 0.0242 | 0.0171 | 1.35 |

| T (K) | Mean U of O | Mean U of Ge | Mean U of Po |
| --- | --- | --- | --- |
| 0 | 0.0042 | 0.0015 | 0.0013 |
| 100 | 0.0072 | 0.0034 | 0.0046 |
| 200 | 0.0119 | 0.0061 | 0.0089 |
| 300 | 0.0170 | 0.0090 | 0.0133 |
| 400 | 0.0222 | 0.0119 | 0.0177 |
| 600 | 0.0329 | 0.0177 | 0.0265 |
| 900 | 0.0490 | 0.0264 | 0.0397 |

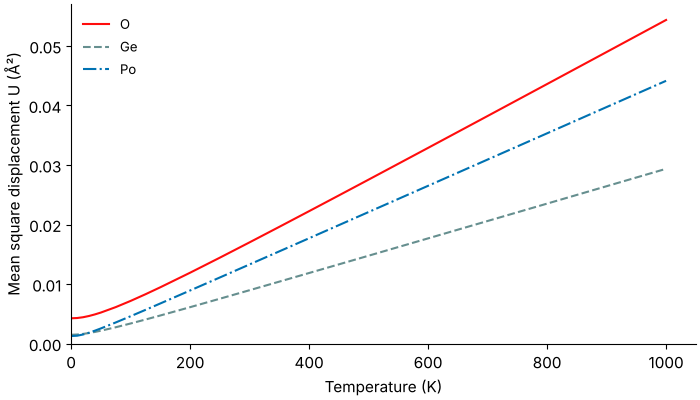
The harmonic mean square displacement along one direction in S4, averaged over directions and over each element's atoms. What remains at 0 K is zero-point motion.

#### The strongest X-ray line, worked through

For −1 1 1, d = 3.6770 Å, so 2θ = 24.18° and sin θ/λ = 0.1360 per Å. Each element's sum is over its atoms in the calculated cell of 30, and holds their phases and thermal factors.

| Element | f (electrons) | Sum, real part | Imaginary part |
| --- | --- | --- | --- |
| O | 6.70 | −3.062 | −0.774 |
| Ge | 28.07 | −3.600 | −1.113 |
| Po | 76.33 | −4.415 | −0.608 |

Adding f times each sum gives |F| = 466.0 electrons. The line's strength is |F|² times the number of equivalent reflections, 2, times the Lorentz and polarisation factor (1 + cos²2θ)/(sin²θ·cos θ) = 42.7.

#### Lines

From 2θ = 3.1° to 70°, 230 distinct reflections reach 1% of the strongest for X-rays. These are the 150 strongest. Reflections that overlap are listed apart.

| h k l | d (Å) | 2θ (°) | Equivalents | X-ray F (electrons) | X-ray strength (strongest = 100) |
| --- | --- | --- | --- | --- | --- |
| 0 0 1 | 11.4598 | 7.71 | 2 | 96.2 | 43.9 |
| 0 1 0 | 9.0103 | 9.81 | 2 | 175.4 | 89.8 |
| 0 1 1 | 7.2802 | 12.15 | 2 | 39.5 | 3.0 |
| 0 0 2 | 5.7299 | 15.45 | 2 | 52.6 | 3.2 |
| 1 0 0 | 4.7911 | 18.50 | 2 | 107.3 | 9.2 |
| 0 1 −2 | 4.7190 | 18.79 | 2 | 52.6 | 2.2 |
| 0 2 0 | 4.5051 | 19.69 | 2 | 73.2 | 3.8 |
| 1 1 1 | 4.4323 | 20.02 | 2 | 106.9 | 7.8 |
| 0 2 1 | 4.2735 | 20.77 | 2 | 141.9 | 12.7 |
| 0 2 −1 | 4.1164 | 21.57 | 2 | 150.0 | 13.2 |
| 1 1 −1 | 4.1157 | 21.57 | 2 | 91.1 | 4.8 |
| 1 −1 0 | 3.9402 | 22.55 | 2 | 63.9 | 2.2 |
| 0 0 3 | 3.8199 | 23.27 | 2 | 306.1 | 46.8 |
| 1 1 2 | 3.7883 | 23.46 | 2 | 241.8 | 28.7 |
| 1 −1 1 | 3.7773 | 23.53 | 2 | 70.1 | 2.4 |
| −1 1 1 | 3.6770 | 24.18 | 2 | 466.0 | 100.0 |
| 0 2 2 | 3.6401 | 24.43 | 2 | 112.6 | 5.7 |
| 1 2 0 | 3.6327 | 24.48 | 2 | 72.3 | 2.3 |
| 0 1 3 | 3.5885 | 24.79 | 2 | 104.0 | 4.7 |
| 1 2 1 | 3.5746 | 24.89 | 2 | 323.7 | 45.4 |
| 1 0 −2 | 3.5350 | 25.17 | 2 | 124.1 | 6.5 |
| 0 2 −2 | 3.4506 | 25.80 | 2 | 340.8 | 46.7 |
| 0 1 −3 | 3.4494 | 25.81 | 2 | 207.4 | 17.3 |
| 1 1 −2 | 3.4111 | 26.10 | 2 | 103.5 | 4.2 |
| 1 2 −1 | 3.3610 | 26.50 | 2 | 227.7 | 19.7 |
| 1 2 2 | 3.2279 | 27.61 | 2 | 484.7 | 81.8 |
| −1 1 2 | 3.1824 | 28.02 | 2 | 218.5 | 16.1 |
| 1 0 3 | 3.1145 | 28.64 | 2 | 173.4 | 9.7 |
| 1 1 3 | 3.1055 | 28.72 | 2 | 144.7 | 6.7 |
| 1 −2 0 | 3.0166 | 29.59 | 2 | 162.5 | 7.9 |
| 0 2 3 | 2.9959 | 29.80 | 2 | 138.5 | 5.7 |
| 1 2 −2 | 2.9298 | 30.49 | 2 | 107.1 | 3.2 |
| −1 2 1 | 2.9065 | 30.74 | 2 | 206.4 | 11.8 |
| 0 3 −1 | 2.8669 | 31.17 | 2 | 381.4 | 39.1 |
| 0 0 4 | 2.8649 | 31.19 | 2 | 169.9 | 7.7 |
| 0 2 −3 | 2.8376 | 31.50 | 2 | 172.6 | 7.8 |
| 1 −1 3 | 2.8046 | 31.88 | 2 | 367.1 | 34.5 |
| 1 1 −3 | 2.7942 | 32.01 | 2 | 341.0 | 29.5 |
| 1 3 0 | 2.7860 | 32.10 | 2 | 180.5 | 8.2 |
| 0 1 4 | 2.7747 | 32.24 | 2 | 169.2 | 7.2 |
| 0 1 −4 | 2.6879 | 33.31 | 2 | 158.0 | 5.8 |
| 1 −2 2 | 2.6860 | 33.33 | 2 | 139.3 | 4.5 |
| −1 1 3 | 2.6846 | 33.35 | 2 | 127.4 | 3.8 |
| −1 2 2 | 2.6529 | 33.76 | 2 | 163.6 | 6.1 |
| 1 3 2 | 2.6090 | 34.34 | 2 | 110.9 | 2.7 |
| 0 3 −2 | 2.6020 | 34.44 | 2 | 233.3 | 11.8 |
| 1 1 4 | 2.5572 | 35.06 | 2 | 168.2 | 5.9 |
| 1 0 4 | 2.5533 | 35.12 | 2 | 232.6 | 11.2 |
| 1 2 −3 | 2.5023 | 35.86 | 2 | 226.0 | 10.1 |
| 0 2 4 | 2.4800 | 36.19 | 2 | 180.8 | 6.4 |
| 2 1 0 | 2.4288 | 36.98 | 2 | 375.8 | 26.2 |
| 0 3 3 | 2.4267 | 37.01 | 2 | 336.6 | 20.9 |
| 2 1 1 | 2.4249 | 37.04 | 2 | 288.3 | 15.3 |
| 2 0 0 | 2.3955 | 37.51 | 2 | 319.2 | 18.3 |
| 1 −2 3 | 2.3850 | 37.69 | 2 | 197.9 | 7.0 |
| 2 0 1 | 2.3845 | 37.69 | 2 | 129.9 | 3.0 |
| 1 2 4 | 2.3763 | 37.83 | 2 | 210.4 | 7.8 |
| 1 −1 4 | 2.3669 | 37.98 | 2 | 137.0 | 3.3 |
| 1 3 3 | 2.3650 | 38.02 | 2 | 132.9 | 3.1 |
| 0 2 −4 | 2.3595 | 38.11 | 2 | 121.0 | 2.5 |
| 1 −3 0 | 2.3570 | 38.15 | 2 | 212.6 | 7.8 |
| 1 1 −4 | 2.3221 | 38.75 | 2 | 126.2 | 2.7 |
| −1 3 1 | 2.3098 | 38.96 | 2 | 152.0 | 3.8 |
| 1 −3 1 | 2.3075 | 39.00 | 2 | 139.6 | 3.2 |
| 0 0 5 | 2.2920 | 39.28 | 2 | 128.2 | 2.7 |
| −1 1 4 | 2.2704 | 39.67 | 2 | 414.2 | 27.2 |
| 0 4 0 | 2.2526 | 39.99 | 2 | 149.5 | 3.5 |
| 0 1 5 | 2.2510 | 40.02 | 2 | 193.9 | 5.8 |
| 1 4 0 | 2.2004 | 40.98 | 2 | 267.5 | 10.6 |
| 1 4 1 | 2.1985 | 41.02 | 2 | 179.6 | 4.7 |
| −1 3 2 | 2.1818 | 41.35 | 2 | 147.9 | 3.2 |
| 2 1 −2 | 2.1611 | 41.76 | 2 | 286.6 | 11.6 |
| 1 3 −3 | 2.1519 | 41.95 | 2 | 129.8 | 2.4 |
| 2 0 −2 | 2.1481 | 42.03 | 2 | 170.7 | 4.1 |
| 1 1 5 | 2.1448 | 42.10 | 2 | 167.4 | 3.9 |
| 0 4 2 | 2.1368 | 42.26 | 2 | 165.8 | 3.8 |
| 1 4 −1 | 2.1252 | 42.50 | 2 | 197.9 | 5.3 |
| 1 4 2 | 2.1201 | 42.61 | 2 | 151.0 | 3.1 |
| 2 −1 2 | 2.1119 | 42.78 | 2 | 150.4 | 3.0 |
| 2 0 3 | 2.1092 | 42.84 | 2 | 237.2 | 7.5 |
| −1 2 4 | 2.0619 | 43.87 | 2 | 168.0 | 3.6 |
| 1 2 5 | 2.0392 | 44.39 | 2 | 202.9 | 5.1 |
| 1 −1 5 | 2.0199 | 44.83 | 2 | 199.3 | 4.8 |
| 0 3 −4 | 2.0184 | 44.87 | 2 | 295.7 | 10.5 |
| −1 3 3 | 2.0082 | 45.11 | 2 | 180.0 | 3.9 |
| 2 3 −1 | 1.9970 | 45.38 | 2 | 284.8 | 9.5 |
| 0 4 3 | 1.9888 | 45.58 | 2 | 210.3 | 5.1 |
| 1 4 3 | 1.9870 | 45.62 | 2 | 170.2 | 3.4 |
| 1 1 −5 | 1.9686 | 46.07 | 2 | 140.5 | 2.2 |
| 2 1 −3 | 1.9640 | 46.18 | 2 | 182.0 | 3.7 |
| 2 −2 1 | 1.9560 | 46.38 | 2 | 267.4 | 8.0 |
| −2 2 1 | 1.9276 | 47.11 | 2 | 186.9 | 3.8 |
| 1 −4 0 | 1.9078 | 47.63 | 2 | 382.4 | 15.4 |
| 2 3 3 | 1.9073 | 47.64 | 2 | 143.2 | 2.2 |
| 1 3 −4 | 1.9054 | 47.69 | 2 | 172.4 | 3.1 |
| 0 4 −3 | 1.8953 | 47.96 | 2 | 159.6 | 2.6 |
| 2 −2 2 | 1.8886 | 48.14 | 2 | 393.3 | 15.9 |
| 2 3 −2 | 1.8804 | 48.36 | 2 | 257.6 | 6.7 |
| 1 −4 1 | 1.8777 | 48.44 | 2 | 178.4 | 3.2 |
| 0 3 5 | 1.8723 | 48.59 | 2 | 203.9 | 4.2 |
| 1 2 −5 | 1.8512 | 49.18 | 2 | 290.8 | 8.3 |
| 1 5 1 | 1.8014 | 50.63 | 2 | 157.1 | 2.3 |
| 1 5 0 | 1.7994 | 50.69 | 2 | 256.6 | 6.0 |
| 0 2 6 | 1.7943 | 50.85 | 2 | 191.0 | 3.3 |
| 2 3 4 | 1.7706 | 51.58 | 2 | 268.3 | 6.3 |
| 1 2 6 | 1.7702 | 51.59 | 2 | 172.0 | 2.6 |
| 2 0 −4 | 1.7675 | 51.67 | 2 | 183.1 | 2.9 |
| 2 4 −1 | 1.7650 | 51.75 | 2 | 253.9 | 5.6 |
| 2 1 5 | 1.7553 | 52.06 | 2 | 243.8 | 5.1 |
| 1 −1 6 | 1.7490 | 52.26 | 2 | 361.9 | 11.2 |
| 0 5 2 | 1.7467 | 52.33 | 2 | 240.7 | 4.9 |
| 2 0 5 | 1.7287 | 52.92 | 2 | 205.4 | 3.5 |
| 0 2 −6 | 1.7247 | 53.05 | 2 | 173.8 | 2.5 |
| −2 2 3 | 1.7206 | 53.19 | 2 | 186.3 | 2.8 |
| −1 4 3 | 1.7162 | 53.34 | 2 | 195.2 | 3.1 |
| 2 4 3 | 1.7128 | 53.45 | 2 | 285.2 | 6.6 |
| 2 2 −4 | 1.7055 | 53.70 | 2 | 197.6 | 3.1 |
| 1 1 −6 | 1.7004 | 53.88 | 2 | 299.4 | 7.1 |
| −2 3 1 | 1.6983 | 53.95 | 2 | 183.2 | 2.7 |
| 1 4 −4 | 1.6727 | 54.84 | 2 | 179.0 | 2.4 |
| 0 5 3 | 1.6655 | 55.10 | 2 | 214.1 | 3.5 |
| 1 4 5 | 1.6653 | 55.11 | 2 | 182.1 | 2.5 |
| 0 3 6 | 1.6534 | 55.54 | 2 | 382.0 | 10.8 |
| 1 −3 5 | 1.6410 | 55.99 | 2 | 318.4 | 7.4 |
| 0 0 7 | 1.6371 | 56.14 | 2 | 375.9 | 10.2 |
| 1 2 −6 | 1.6207 | 56.75 | 2 | 231.2 | 3.8 |
| 0 5 −3 | 1.5963 | 57.71 | 2 | 319.4 | 6.9 |
| 2 3 −4 | 1.5960 | 57.72 | 2 | 225.6 | 3.5 |
| 3 2 2 | 1.5844 | 58.18 | 2 | 271.7 | 4.9 |
| 1 −5 1 | 1.5731 | 58.64 | 2 | 187.5 | 2.3 |
| 2 5 2 | 1.5719 | 58.69 | 2 | 272.6 | 4.9 |
| 3 0 −1 | 1.5642 | 59.00 | 2 | 230.7 | 3.4 |
| 0 4 −5 | 1.5641 | 59.01 | 2 | 183.4 | 2.2 |
| −2 3 3 | 1.5556 | 59.36 | 2 | 206.9 | 2.7 |
| 3 3 2 | 1.5210 | 60.85 | 2 | 344.0 | 7.1 |
| 3 0 3 | 1.5186 | 60.96 | 2 | 284.4 | 4.9 |
| −3 1 1 | 1.4982 | 61.88 | 2 | 329.9 | 6.3 |
| 0 5 −4 | 1.4889 | 62.31 | 2 | 197.7 | 2.2 |
| 1 6 −1 | 1.4860 | 62.44 | 2 | 303.8 | 5.3 |
| 2 4 −4 | 1.4649 | 63.45 | 2 | 220.7 | 2.7 |
| −2 2 5 | 1.4628 | 63.55 | 2 | 288.4 | 4.6 |
| 3 0 4 | 1.4465 | 64.35 | 2 | 249.3 | 3.3 |
| 3 4 1 | 1.4416 | 64.60 | 2 | 205.9 | 2.2 |
| 0 1 8 | 1.4269 | 65.34 | 2 | 241.3 | 3.0 |
| 2 1 7 | 1.4240 | 65.50 | 2 | 311.1 | 5.0 |
| 2 −4 3 | 1.4102 | 66.22 | 2 | 208.7 | 2.2 |
| 2 4 6 | 1.3926 | 67.17 | 2 | 247.5 | 3.0 |
| 3 2 5 | 1.3803 | 67.85 | 2 | 215.0 | 2.2 |
| 3 0 −4 | 1.3485 | 69.67 | 2 | 298.0 | 4.0 |
| 2 −4 4 | 1.3430 | 70.00 | 2 | 224.9 | 2.3 |

### Limits

Texture, absorption, anomalous scattering and diffuse scattering are left out. The peaks' angles have no error bar, since PET-MAD's relaxed structure is too far from DFT's for their lines to be compared. For these phonons DFT's structure of S4 was relaxed afresh in PET-MAD, which changed it by −0.7% in volume and up to 0.30 Å in an atom's place. Only the thermal motion and expansion come from the result, which can differ from the search's structure too. With the force constants interpolated between the supercell's own wave vectors, S4 has imaginary modes down to 0.22i THz, which are left out of any sum that meets them. At q = (−1/30, −1/15, 4/15) in the conventional cell's reciprocal axes, interpolation gives 0.22i THz, and a supercell that holds that wave vector gives 0.39 THz. So that mode is an artefact of the interpolation. No separate long-range electric term is added to the phonons, so the splitting of longitudinal from transverse optical modes is missing at Γ and rough near it. No neutron scattering length is tabulated for Po in pymatgen, so there is no neutron pattern.

## Local structure and the atoms' vibrations of polymorph S4

The potential here is PET-MAD (pet-mad-s v1.6.0), an open one that learned r²SCAN and covers these elements. It has no spin–orbit coupling, and no bar covers that. Po is given a mass of 208.98, and the heat and damage of radioactive decay are left out.

Total scattering and X-ray absorption fine structure see distances between atoms, blurred by vibration. Neighbours tend to move together, so the blur is less than their separate motions would give. For two atoms joined by the unit vector d, the mean square relative displacement is σ² = d·U₁·d + d·U₂·d − 2⟨(d·u₁)(d·u₂)⟩, where U is an atom's own mean square displacement and the last term is summed over all the phonons with their phases.

### Polymorph S4

The phonons are PET-MAD's, from a supercell of 360 atoms and a mesh of 14×8×6 wave vectors. Distances are those of its static structure, with no thermal expansion.

#### Near contacts

Each row is a set of contacts that symmetry makes equal, in the first shell of its two elements. Two elements are listed if their shortest distance is within 1.25 times the larger of their nearest-neighbour distances. A shell ends at the widest gap in their distances that begins within 1.35 times the shortest. σ² is in Å². The last column is the share of the two atoms' separate motion at 300 K that their moving together removes.

| Pair | Length (Å) | In the primitive cell | σ² at 20 K | σ² at 100 K | σ² at 200 K | σ² at 300 K | σ² at 450 K | σ² at 600 K | Correlation |
| --- | --- | --- | --- | --- | --- | --- | --- | --- | --- |
| Ge–O | 1.711 | 1 | 0.0016 | 0.0017 | 0.0017 | 0.0018 | 0.0020 | 0.0024 | 90% |
| Ge–O | 1.715 | 1 | 0.0017 | 0.0017 | 0.0017 | 0.0018 | 0.0021 | 0.0024 | 89% |
| Ge–O | 1.730 | 1 | 0.0017 | 0.0018 | 0.0018 | 0.0019 | 0.0022 | 0.0026 | 92% |
| Ge–O | 1.734 | 1 | 0.0018 | 0.0018 | 0.0018 | 0.0019 | 0.0022 | 0.0026 | 90% |
| Ge–O | 1.741 | 1 | 0.0017 | 0.0017 | 0.0018 | 0.0019 | 0.0023 | 0.0027 | 89% |
| Ge–O | 1.741 | 1 | 0.0017 | 0.0017 | 0.0018 | 0.0019 | 0.0022 | 0.0026 | 89% |
| Ge–O | 1.742 | 1 | 0.0017 | 0.0017 | 0.0018 | 0.0019 | 0.0022 | 0.0027 | 89% |
| Ge–O | 1.745 | 1 | 0.0018 | 0.0018 | 0.0019 | 0.0020 | 0.0023 | 0.0028 | 88% |
| Ge–O | 1.747 | 1 | 0.0018 | 0.0018 | 0.0019 | 0.0020 | 0.0024 | 0.0028 | 89% |
| Ge–O | 1.748 | 1 | 0.0018 | 0.0018 | 0.0018 | 0.0020 | 0.0023 | 0.0028 | 91% |
| Ge–O | 1.750 | 1 | 0.0018 | 0.0018 | 0.0018 | 0.0020 | 0.0023 | 0.0027 | 90% |
| Ge–O | 1.751 | 1 | 0.0018 | 0.0018 | 0.0018 | 0.0020 | 0.0023 | 0.0027 | 88% |
| Ge–O | 1.752 | 1 | 0.0017 | 0.0018 | 0.0018 | 0.0020 | 0.0023 | 0.0027 | 88% |
| Ge–O | 1.755 | 1 | 0.0018 | 0.0018 | 0.0019 | 0.0020 | 0.0023 | 0.0028 | 91% |
| Ge–O | 1.758 | 1 | 0.0018 | 0.0018 | 0.0019 | 0.0020 | 0.0024 | 0.0028 | 87% |
| Ge–O | 1.762 | 1 | 0.0018 | 0.0018 | 0.0019 | 0.0020 | 0.0024 | 0.0028 | 88% |
| Ge–O | 1.762 | 1 | 0.0018 | 0.0018 | 0.0019 | 0.0020 | 0.0024 | 0.0029 | 87% |
| Ge–O | 1.765 | 1 | 0.0018 | 0.0018 | 0.0019 | 0.0020 | 0.0024 | 0.0028 | 89% |
| Ge–O | 1.765 | 1 | 0.0018 | 0.0018 | 0.0019 | 0.0020 | 0.0024 | 0.0029 | 91% |
| Ge–O | 1.773 | 1 | 0.0019 | 0.0019 | 0.0020 | 0.0022 | 0.0026 | 0.0031 | 86% |
| Ge–O | 1.777 | 1 | 0.0019 | 0.0019 | 0.0020 | 0.0021 | 0.0025 | 0.0030 | 88% |
| Ge–O | 1.781 | 1 | 0.0019 | 0.0019 | 0.0020 | 0.0022 | 0.0027 | 0.0032 | 90% |
| Ge–O | 1.789 | 1 | 0.0019 | 0.0019 | 0.0020 | 0.0022 | 0.0027 | 0.0032 | 89% |
| Ge–O | 1.789 | 1 | 0.0020 | 0.0020 | 0.0021 | 0.0023 | 0.0027 | 0.0033 | 87% |
| Po–O | 2.053 | 1 | 0.0019 | 0.0020 | 0.0022 | 0.0025 | 0.0032 | 0.0039 | 88% |
| Po–O | 2.058 | 1 | 0.0022 | 0.0022 | 0.0024 | 0.0028 | 0.0036 | 0.0044 | 81% |
| Po–O | 2.058 | 1 | 0.0022 | 0.0022 | 0.0025 | 0.0029 | 0.0036 | 0.0045 | 81% |
| Po–O | 2.111 | 1 | 0.0023 | 0.0023 | 0.0026 | 0.0031 | 0.0040 | 0.0050 | 79% |
| Po–O | 2.170 | 1 | 0.0025 | 0.0027 | 0.0032 | 0.0040 | 0.0054 | 0.0069 | 82% |
| Po–O | 2.253 | 1 | 0.0027 | 0.0035 | 0.0049 | 0.0065 | 0.0092 | 0.0119 | 71% |
| Po–O | 2.256 | 1 | 0.0033 | 0.0040 | 0.0055 | 0.0074 | 0.0104 | 0.0135 | 74% |
| Po–O | 2.259 | 1 | 0.0032 | 0.0037 | 0.0049 | 0.0065 | 0.0091 | 0.0118 | 65% |
| Po–O | 2.261 | 1 | 0.0030 | 0.0036 | 0.0049 | 0.0064 | 0.0090 | 0.0117 | 73% |
| Po–O | 2.287 | 1 | 0.0035 | 0.0043 | 0.0060 | 0.0081 | 0.0115 | 0.0150 | 62% |
| Po–O | 2.287 | 1 | 0.0034 | 0.0039 | 0.0053 | 0.0069 | 0.0097 | 0.0126 | 73% |
| Po–O | 2.305 | 1 | 0.0032 | 0.0039 | 0.0054 | 0.0073 | 0.0103 | 0.0133 | 66% |

Where a shell is narrow, a measurement sees its thermal σ² and the static variance of its lengths added together. By kind, and split at any gap of over 0.2 Å, these are:

| Pair | Contacts in the primitive cell | Mean length (Å) | Static variance (Å²) | Thermal σ² at 20 K (Å²) | At 300 K | Range of lengths (Å) | Range of σ² at 300 K |
| --- | --- | --- | --- | --- | --- | --- | --- |
| Ge–O | 24 | 1.753 | 0.0004 | 0.0018 | 0.0020 | 1.711 to 1.789 | 0.0018 to 0.0023 |
| Po–O | 12 | 2.196 | 0.0092 | 0.0028 | 0.0054 | 2.053 to 2.305 | 0.0025 to 0.0081 |

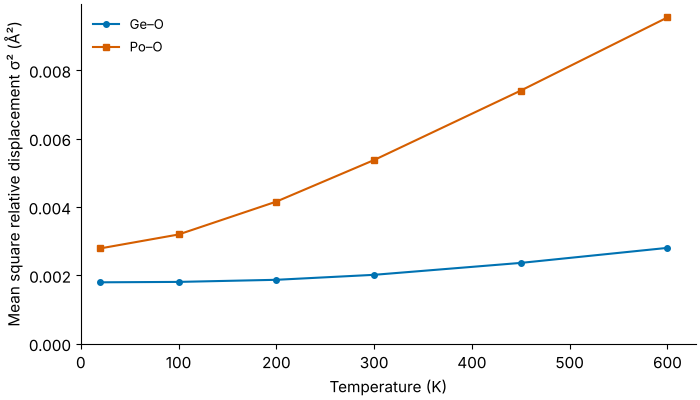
The mean σ² of each kind of near contact in S4. A stiff bond has a small value that rises slowly.

#### Pair distribution

Every pair within 13.5 Å adds a Gaussian of variance σ² at its distance. With ρᵢⱼ(r) the pairs of two elements per Å and per atom, each counted from both of its atoms, ρ the atoms per Å³ and w an element's weight, G(r) = Σ wᵢ·wⱼ·ρᵢⱼ(r)/(⟨w⟩²·r) − 4πr·ρ. Here ρ = 1/16.577. For X-rays w is taken as the atomic number. At 300 K, in 1/Å²:

| r (Å) | X-rays |
| --- | --- |
| 1.20 | −0.91 |
| 1.30 | −0.99 |
| 1.40 | −1.06 |
| 1.50 | −1.14 |
| 1.60 | −1.20 |
| 1.70 | 0.11 |
| 1.80 | 0.11 |
| 1.90 | −1.40 |
| 2.00 | −1.11 |
| 2.10 | −0.75 |
| 2.20 | −0.86 |
| 2.30 | −0.96 |
| 2.40 | −1.54 |
| 2.50 | −1.76 |
| 2.60 | −1.62 |
| 2.70 | −1.41 |
| 2.80 | −1.01 |
| 2.90 | 0.82 |
| 3.00 | 2.42 |
| 3.10 | 2.06 |
| 3.20 | −0.39 |
| 3.30 | −1.56 |
| 3.40 | −0.77 |
| 3.50 | 0.27 |
| 3.60 | 0.11 |
| 3.70 | −0.11 |
| 3.80 | 0.90 |
| 3.90 | 2.06 |
| 4.00 | 2.03 |
| 4.10 | 1.85 |
| 4.20 | 1.06 |
| 4.30 | 0.14 |
| 4.40 | −0.22 |
| 4.50 | −0.15 |
| 4.60 | 0.52 |
| 4.70 | 1.12 |
| 4.80 | 0.65 |
| 4.90 | −0.05 |
| 5.00 | −0.18 |
| 5.10 | 0.07 |
| 5.20 | 0.43 |
| 5.30 | 0.57 |
| 5.40 | 0.42 |
| 5.50 | −0.10 |
| 5.60 | −0.55 |
| 5.70 | −0.48 |
| 5.80 | −0.42 |
| 5.90 | −0.67 |
| 6.00 | −1.02 |
| 6.10 | −1.28 |
| 6.20 | −1.38 |
| 6.30 | −1.46 |
| 6.40 | −1.30 |
| 6.50 | −0.77 |
| 6.60 | −0.29 |
| 6.70 | −0.14 |
| 6.80 | −0.33 |
| 6.90 | −0.49 |
| 7.00 | −0.09 |
| 7.10 | 0.47 |
| 7.20 | 0.41 |
| 7.30 | −0.04 |
| 7.40 | −0.22 |
| 7.50 | 0.08 |
| 7.60 | 0.80 |
| 7.70 | 1.51 |
| 7.80 | 1.46 |
| 7.90 | 0.67 |
| 8.00 | −0.03 |

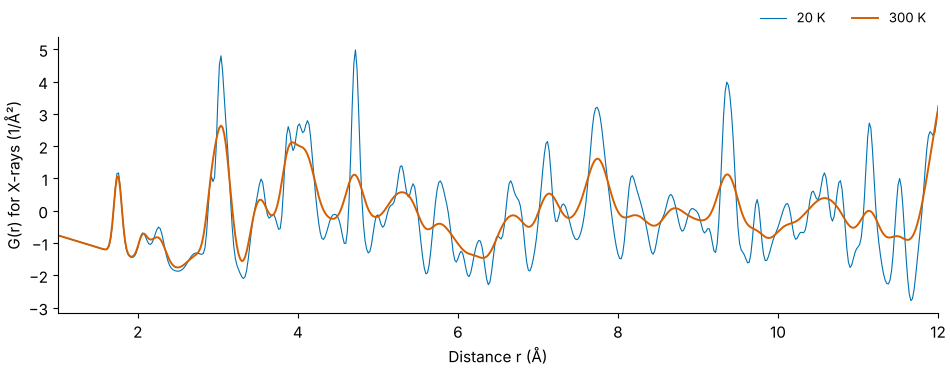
The reduced pair distribution function of S4 at 20 and 300 K, weighted for X-rays. The peaks' widths come from harmonic vibration alone, with no instrument's blur.

#### Kinetic energies and isotopes

An atom's kinetic energy K is half of its share of every mode's energy, and its mean force constant is its mass times its mean square angular frequency. K exceeds the classical 3kT/2 by an amount that, when hot, goes as the force constant over the mass, so among one element's sites the stiffest draws the heavy isotopes most. Modes too soft to count elsewhere are given their classical energy here. For a nominal isotope one unit heavier than the element's mean mass m, whether or not it has one, ln β = (K/kT − 3/2)/(m + 1), to first order in the mass. For the first site below at 300 K that is (58.204/25.852 − 1.5)/(16.00 + 1) = 44.20×10⁻³. Between two phases at equilibrium the difference of their 1000 ln β is the vibrational part of the fractionation, per thousand. In the heaviest elements the nucleus's size matters more.

| Element | Atoms | Nearest neighbour (Å) | K at 20 K (meV) | K at 300 K | K at 600 K | Force constant (N/m) | 1000 ln β at 300 K | At 600 K |
| --- | --- | --- | --- | --- | --- | --- | --- | --- |
| O | 1 | 1.751 | 44.625 | 58.204 | 88.609 | 296 | 44.20 | 12.58 |
| O | 1 | 1.741 | 43.401 | 58.175 | 88.817 | 305 | 44.14 | 12.81 |
| O | 1 | 1.711 | 36.562 | 53.281 | 85.752 | 219 | 33.00 | 9.33 |
| O | 1 | 1.750 | 44.311 | 57.840 | 88.328 | 287 | 43.38 | 12.26 |
| O | 1 | 1.781 | 43.316 | 56.760 | 87.623 | 267 | 40.92 | 11.45 |
| O | 1 | 1.745 | 37.682 | 52.766 | 85.269 | 203 | 31.83 | 8.78 |
| O | 1 | 1.734 | 36.866 | 52.687 | 85.294 | 205 | 31.65 | 8.80 |
| O | 1 | 1.715 | 35.618 | 52.558 | 85.296 | 206 | 31.36 | 8.81 |
| O | 1 | 1.748 | 41.675 | 55.862 | 87.173 | 256 | 38.88 | 10.94 |
| O | 1 | 1.773 | 40.713 | 54.210 | 86.029 | 223 | 35.12 | 9.64 |
| O | 1 | 1.747 | 36.482 | 52.241 | 84.984 | 196 | 30.64 | 8.45 |
| O | 1 | 2.058 | 31.448 | 48.490 | 82.727 | 134 | 22.10 | 5.88 |
| O | 1 | 1.741 | 43.926 | 58.065 | 88.600 | 297 | 43.89 | 12.57 |
| O | 1 | 1.730 | 39.063 | 54.012 | 86.056 | 225 | 34.67 | 9.67 |
| O | 1 | 1.777 | 43.535 | 56.796 | 87.644 | 268 | 41.00 | 11.48 |
| O | 1 | 1.758 | 44.065 | 57.630 | 88.246 | 286 | 42.90 | 12.16 |
| O | 1 | 2.058 | 31.697 | 48.856 | 82.936 | 140 | 22.93 | 6.12 |
| O | 1 | 1.755 | 44.788 | 58.231 | 88.591 | 295 | 44.27 | 12.56 |
| Ge | 1 | 1.742 | 27.289 | 47.476 | 82.305 | 567 | 4.57 | 1.25 |
| Ge | 1 | 1.715 | 26.908 | 47.299 | 82.210 | 555 | 4.48 | 1.22 |
| Ge | 1 | 1.734 | 26.880 | 47.360 | 82.249 | 560 | 4.51 | 1.23 |
| Ge | 1 | 1.741 | 26.915 | 47.395 | 82.266 | 562 | 4.53 | 1.24 |
| Ge | 1 | 1.730 | 27.135 | 47.308 | 82.203 | 554 | 4.48 | 1.22 |
| Ge | 1 | 1.711 | 27.114 | 47.415 | 82.279 | 564 | 4.54 | 1.24 |
| Po | 1 | 2.261 | 8.100 | 39.514 | 77.928 | 124 | not calculated | not calculated |
| Po | 1 | 2.635 | 7.860 | 39.417 | 77.877 | 107 | not calculated | not calculated |
| Po | 1 | 2.053 | 11.627 | 40.588 | 78.497 | 316 | not calculated | not calculated |
| Po | 1 | 2.058 | 11.859 | 40.589 | 78.494 | 315 | not calculated | not calculated |
| Po | 1 | 2.717 | 8.179 | 39.476 | 77.907 | 117 | not calculated | not calculated |
| Po | 1 | 2.253 | 8.238 | 39.572 | 77.959 | 134 | not calculated | not calculated |

### Limits

The motion is harmonic, so the peaks are symmetric. These values have no error bar of their own. For these phonons DFT's structure of S4 was relaxed afresh in PET-MAD, which changed it by −0.7% in volume and up to 0.30 Å in an atom's place. The phonons are those of the result, which can differ from the search's structure too. With the force constants interpolated between the supercell's own wave vectors, S4 has imaginary modes down to 0.22i THz, which are left out of any sum that meets them. At q = (−1/30, −1/15, 4/15) in the conventional cell's reciprocal axes, interpolation gives 0.22i THz, and a supercell that holds that wave vector gives 0.39 THz. So that mode is an artefact of the interpolation. No separate long-range electric term is added to the phonons, so the splitting of longitudinal from transverse optical modes is missing at Γ and rough near it. No neutron scattering length is tabulated for Po in pymatgen, so no G(r) is given for neutrons.
